# Simulated properties of CoSn4S2N2O12, polymorph S33

The nominal charges in CoSn4S2N2O12 are Co +2, Sn +4, S +6, N -3 and O -2. A structure search gave the polymorphs and their orderings their names. “The learned potential” is the interatomic potential of that search. Our DFT code, like VASP, is a plane-wave DFT code. r²SCAN+EpsX is a hybrid whose share of exact exchange is set by the crystal's calculated ε∞. These logs supplement a report on the compound, whose other calculations supply the inputs that aren't derived here.

S33, an ordered state, as partly relaxed in r²SCAN+rVV10 with no U, in fractional coordinates:
P1; a 4.685, b 6.417, c 20.174, α 87.5, β 89.1, γ 90.0
Co 0.825 0.883 0.626
Co 0.827 0.344 0.627
Sn 0.335 0.066 0.975
Sn 0.843 0.334 0.857
Sn 0.362 0.098 0.742
Sn 0.828 0.293 0.096
Sn 0.340 0.565 0.977
Sn 0.843 0.830 0.857
Sn 0.358 0.599 0.735
Sn 0.828 0.805 0.095
S 0.118 0.614 0.625
S 0.110 0.028 0.262
S 0.332 0.123 0.564
S 0.344 0.537 0.191
N 0.981 0.650 0.464
N 0.145 0.635 0.425
N 0.651 0.219 0.408
N 0.494 0.117 0.386
O 0.618 0.056 0.050
O 0.134 0.310 0.021
O 0.546 0.819 0.933
O 0.631 0.087 0.820
O 0.586 0.342 0.703
O 0.129 0.340 0.778
O 0.514 0.936 0.563
O 0.585 0.864 0.702
O 0.976 0.228 0.271
O 0.503 0.347 0.168
O 0.134 0.809 0.021
O 0.992 0.042 0.143
O 0.545 0.323 0.933
O 0.050 0.576 0.900
O 0.049 0.076 0.900
O 0.632 0.588 0.814
O 0.114 0.131 0.515
O 0.129 0.845 0.778
O 0.514 0.309 0.564
O 0.148 0.112 0.634
O 0.939 0.846 0.277
O 0.503 0.734 0.168
O 0.650 0.555 0.050
O 0.064 0.543 0.139
Co has 3 O at 1.89–2.12 Å; Sn has 5 or 6 O at 1.99–2.42 Å; S has 0 to 4 O at 1.42–1.68 Å; N–N contacts of 1.10 Å.
By those neighbours, the Co polyhedra share corners with one another and form isolated groups; the Sn polyhedra share corners and edges with one another and form sheets; no two S share an anion. All the bonds between cations and anions together form isolated groups and sheets.

A calculation below may use another cell or other axes, or relax the structure again.

## Magnetism of CoSn4S2N2O12, polymorph S33

These runs look for the magnetic ground state. They fix a Hubbard U, try several fillings of the open shells, and go on to compare spin orders where there are any to compare.

Starting structure, polymorph S33, from a relaxation in r²SCAN+rVV10 that didn't meet its tolerances
atoms  volume (Å³ an atom)
42     14.425

Our DFT code, linear response in r²SCAN+U, polymorph S33, in a first state, with U in = Co 4.0 eV, cell repeated 2×1×1
Crystal: 84 atoms, lattice volume = 1211.731 Å³
Co (atom 32 and its equivalents): n₀ = 7.2375, χ₀ = -0.0842 eV⁻¹, χ = -0.0608 eV⁻¹, U = 4.572 eV
Co (atom 33 and its equivalents): n₀ = 7.2377, χ₀ = -0.0843 eV⁻¹, χ = -0.0608 eV⁻¹, U = 4.579 eV

Our DFT code, linear response in r²SCAN+U, polymorph S33, in the lowest state of the search below, with U in = Co 4.58 eV, cell repeated 2×1×1
Crystal: 84 atoms, lattice volume = 1211.731 Å³
Co (atom 32 and its equivalents): n₀ = 7.2242, χ₀ = -0.0768 eV⁻¹, χ = -0.0569 eV⁻¹, U = 4.535 eV
Co (atom 33 and its equivalents): n₀ = 7.2244, χ₀ = -0.0769 eV⁻¹, χ = -0.0570 eV⁻¹, U = 4.543 eV

U by element, polymorph S33. The U used comes from the state before the last search, as the mean over that element's sites, and the last column is how far it moves when recalculated in that search's lowest state
element  U used (eV)  from             change (eV)
Co       4.58         linear response  -0.04

Occupation-matrix control in r²SCAN+U, polymorph S33, Co with 7 electrons: 12 of 12 starts converged (the shell has 10 high-spin fillings), and the lowest 10 are listed
start                            above lowest (eV an ion)  gap (eV)  moments (μB)
↑ z2 xz yz x2-y2 xy, ↓ z2 x2-y2  0.0000                    1.46      Co +2.47,+2.47
↑ z2 xz yz x2-y2 xy, ↓ yz xy     0.0000                    1.46      Co +2.47,+2.47
↑ z2 xz yz x2-y2 xy, ↓ xz xy     0.0000                    1.46      Co +2.47,+2.47
↑ z2 yz x2-y2 xy, ↓ z2 x2-y2 xy  0.0000                    1.46      Co +2.47,+2.47
↑ z2 xz x2-y2 xy, ↓ z2 x2-y2 xy  0.0001                    1.46      Co +2.47,+2.47
↑ z2 xz yz x2-y2 xy, ↓ x2-y2 xy  0.0002                    1.46      Co +2.47,+2.47
↑ z2 xz yz x2-y2 xy, ↓ z2 xy     0.3057                    1.47      Co +2.48,+2.48
↑ z2 xz yz x2-y2 xy, ↓ z2 yz     0.3989                    1.51      Co +2.48,+2.48
↑ z2 xz yz x2-y2 xy, ↓ yz x2-y2  0.3993                    1.50      Co +2.48,+2.48
↑ z2 xz yz x2-y2 xy, ↓ xz x2-y2  0.5296                    1.24      Co +2.50,+2.50

Our DFT code, U-ramping in r²SCAN+U, polymorph S33 (some columns)
ramp step   1: up U = 0.0000 eV  F+E_penalty+E_count = -77374.96117404 eV  (n_scf = 42, accepted)
ramp step   2: up U = 0.2500 eV  F+E_penalty+E_count = -77374.84510214 eV  (n_scf = 16, accepted)
ramp step   3: up U = 0.5000 eV  F+E_penalty+E_count = -77374.73264069 eV  (n_scf = 17, accepted)
ramp step   4: up U = 1.0000 eV  F+E_penalty+E_count = -77374.51753682 eV  (n_scf = 20, accepted)
ramp step   5: up U = 1.5000 eV  F+E_penalty+E_count = -77374.31422910 eV  (n_scf = 20, accepted)
ramp step   6: up U = 2.2500 eV  F+E_penalty+E_count = -77374.02887896 eV  (n_scf = 22, accepted)
ramp step   7: up U = 3.0000 eV  F+E_penalty+E_count = -77373.76456910 eV  (n_scf = 22, accepted)
ramp step   8: up U = 3.7500 eV  F+E_penalty+E_count = -77373.51917389 eV  (n_scf = 23, accepted)
ramp step   9: up U = 4.5000 eV  F+E_penalty+E_count = -77373.29099981 eV  (n_scf = 25, accepted)
ramp step  10: up U = 4.5800 eV  F+E_penalty+E_count = -77373.26761631 eV  (n_scf = 16, accepted)

The routes to the ground state at that U, polymorph S33. Each is named for its start, which the run is free to leave. The fillings tried have the nominal charge's count of electrons, or one within an electron of it. Where none of them beat the state that the search began with, an element's lowest filling is that state's
route                          E (eV)        gap (eV)  moments (μB)
lowest of all                  -77373.29788  1.581     Co +2.46,-2.46
each element's lowest filling  -77373.26761  1.46      Co +2.47,+2.47
Our code's search              -77373.29788  1.581     Co +2.46,-2.46
U-ramping                      -77373.26762  1.461     Co +2.47,+2.47

The state that goes on, after relaxation of the cell and atoms in r²SCAN+U+D4, polymorph S33
state      atoms  volume (Å³ an atom)  space group  E (eV)        gap (eV)  moments (μB)
filling 1  42     14.245               P1           -77376.93803  1.55      Co +2.51,+2.51

The primitive cell to which the supercells and wavevectors below refer, and its spins, polymorph S33
a =   4.6821   0.0039   0.1245  (Å; length 4.684)
b =   0.0058   6.4112  -0.3571  (Å; length 6.421)
c =   0.0581  -1.8999  20.0386  (Å; length 20.129)
element  fractional position   moment (μB)
Co       0.2317 0.0418 0.6193  +2.51
Co       0.2315 0.5736 0.6193  +2.51

Collinear spin orders in r²SCAN+U, polymorph S33: the lowest 11 of 11, each against parallel spins in its own supercell (rows of the matrix on the primitive cell)
supercell    spins  above parallel (meV a primitive cell)  gap (eV)
101/010/002  uddu   -23.634                                1.62
100/010/001  ud     -22.904                                1.59
101/011/002  uudd   -15.787                                1.57
100/011/002  uudd   -14.935                                1.58
101/011/002  uuud   -11.905                                1.48
101/010/002  uuud   -11.879                                1.55
100/011/002  uuud   -11.501                                1.47
100/010/002  uuud   -11.453                                1.53
101/011/002  uddu   -9.008                                 1.49
100/011/002  uddu   -8.236                                 1.47
101/010/002  uudd   -1.032                                 1.58

The order that is called the lowest from here on, polymorph S33
uddu in 101/010/002

Heisenberg fit, E = −Σ J s·s′ over pairs of unit spins within 13.5 Å, polymorph S33: 11 orders, rms energy 14.308 meV, rms miss of an order that is left out 0.048 meV
pair   distance (Å)  pairs a cell  J (meV)         error (meV)
Co–Co  3.01–3.01     1             -7.371          0.051
Co–Co  3.41–3.42     1             -4.002          0.051
Co–Co  4.68–4.68     2             -0.212          0.004
Co–Co  5.56–5.57     2             -0.013          0.017
Co–Co  5.80–5.80     2             -0.023          0.017
Co–Co  6.42–6.42     2             -0.024          0.034
Co–Co  7.95–7.95     4             -0.004          0.002
Co–Co  9.37–9.37     2             not determined
Co–Co  9.43–9.43     1             not determined
Co–Co  9.84–9.84     3             not determined
Co–Co  9.97–9.97     2             not determined
Co–Co  10.53–10.53   2             not determined
Co–Co  10.89–10.90   2             not determined
Co–Co  11.36–11.36   4             not determined
Co–Co  12.84–12.84   2             not determined
Co–Co  13.29–13.29   2             not determined

Our DFT code, HSE06, polymorph S33, the lowest order, run in supercell 101/010/002
Crystal: 84 atoms, lattice volume = 1196.590 Å³
Magnetization: 0.0000 μB (334.0000 up, 334.0000 down)
Absolute magnetization: 11.7369 μB (∫|ρ↑−ρ↓|, with the PAW one-centre terms)
E sigma→0 (E₀):  -154453.526629 eV

Our DFT code, HSE06, polymorph S33, a rival (ud in 100/010/001), run in supercell 101/010/002
Crystal: 84 atoms, lattice volume = 1196.590 Å³
Magnetization: 0.0000 μB (334.0000 up, 334.0000 down)
Absolute magnetization: 11.6647 μB (∫|ρ↑−ρ↓|, with the PAW one-centre terms)
E sigma→0 (E₀):  -154453.523967 eV

That rival above the lowest order, polymorph S33. It is the closest among the orders that fit one supercell with the lowest, kept their moments before the hybrid and differ from it in the fitted pairs' alignments. The hybrid's difference is rounded to a hundredth of a meV
functional  meV a primitive cell
r²SCAN+U    0.729
HSE06       1.330

Classical Monte Carlo on the fitted couplings, without anisotropy, polymorph S33. Those that aren't determined keep the damped fit's own values. The order parameter m is the root of the spins' share in their strongest wavevector, and the other columns are the largest cell's. χ is from the net moment's mean square with nothing subtracted, so in a cell with a net moment it grows with the cell
T (K)  m, 320 spins  m, 1536 spins  m, 4224 spins  C (k_B a spin)  χ (μB/T a spin)  net moment / saturation  wavevector
0.924  0.773         0.851          0.595          0.89            0.0101           0.001                    0.5 0 0.167
1.23   0.839         0.654          0.626          1.00            0.00979          0.001                    0.5 0 0.167
1.63   0.824         0.613          0.686          0.97            0.0111           0.002                    0.5 0 0.167
2.01   0.847         0.774          0.585          0.96            0.0111           0.002                    0.5 0 0.167
2.67   0.696         0.627          0.686          1.00            0.0113           0.002                    0.5 0 0.167
3.54   0.675         0.632          0.530          1.00            0.0103           0.002                    0.5 0 0.333
4.7    0.650         0.517          0.434          1.01            0.0107           0.003                    0.5 0 0.333
5.81   0.613         0.455          0.390          1.14            0.0108           0.003                    0.5 0 0.5
7.71   0.537         0.402          0.314          0.99            0.0103           0.003                    0.5 0 0.167
10     0.438         0.285          0.215          1.24            0.0113           0.004                    0.5 0 0.333
12.7   0.373         0.217          0.149          1.05            0.011            0.005                    0.455 0 0
16.8   0.289         0.159          0.103          1.04            0.0118           0.005                    0.455 0 0.667

Peaks in that Monte Carlo, polymorph S33
spins  peak of m's variance (K)  maximum of smoothed C (K)  its height (k_B a spin)
320    4.45                      8.28                       1.27
1536   8.12                      8.28                       1.28
4224   2.85                      7.19                       1.22
peak of m's variance for 8 sets of couplings drawn from the fit's errors, each cooled through half as many temperatures, 320 spins (K): 2.61, 2.65, 3.78, 7.28, 1.24, 7.2, 1.48, 6.59
their standard deviation (K): 2.55
m at the lowest temperature (0.924 K), from the smallest cell to the largest: 0.773, 0.851, 0.595
the largest cell's strongest wavevector at the 17 temperatures below the peak: 0.5 0 0.167 at 15; 0.5 0 0.333 at 2
its highest m there: 0.686, too low to establish an order with one wavevector
m stays large well above the peak of its variance, so that peak may lie below the temperature at which the order is lost

The lowest order after its own relaxation in r²SCAN+U+D4, polymorph S33. A supercell has its own k-mesh, so this energy doesn't compare with the primitive cell's
state         atoms  volume (Å³ an atom)  space group  E (eV)        gap (eV)  moments (μB)
lowest order  84     14.248               P1           -154753.9329  1.605     Co +2.50,-2.50,-2.50,+2.50



Our DFT code, the lowest of the runs with spin–orbit coupling, polymorph S33. Fully relativistic potentials give this energy a zero of its own.
r²SCAN+U gives a shell that isn't half full too little orbital moment, in an f shell by several times, so its orbital and total moments here are unreliable
Magnetization: |M| = 0.0000 μB,  M = (+0.0000, -0.0000, -0.0000) μB
E sigma→0 (E₀):  -154573.758436 eV
--- Hubbard shell moments (per corrected site; Tr N in electrons; μ in μ_B) ---
  shell 0 (Co): Tr N=7.2135  μ_S=(-0.7520, +0.1560, +2.6215)  μ_L=(-0.0259, +0.0105, +0.0928)  μ=(-0.7779, +0.1665, +2.7143)
  shell 1 (Co): Tr N=7.2135  μ_S=(+0.7520, -0.1559, -2.6216)  μ_L=(+0.0259, -0.0006, -0.0934)  μ=(+0.7779, -0.1565, -2.7150)
  shell 2 (Co): Tr N=7.2135  μ_S=(+0.7520, -0.1560, -2.6215)  μ_L=(+0.0259, -0.0105, -0.0928)  μ=(+0.7779, -0.1665, -2.7143)
  shell 3 (Co): Tr N=7.2135  μ_S=(-0.7520, +0.1559, +2.6216)  μ_L=(-0.0259, +0.0006, +0.0934)  μ=(-0.7779, +0.1565, +2.7150)

Our DFT code, high-frequency dielectric tensor by linear response in HSE06, polymorph S33, and the hybrid's share of exact exchange
  3.208    0.001   -0.006
  0.001    3.472   -0.035
 -0.006   -0.035    2.781
3 / trace = 3 / 9.460 = 0.317
Our DFT code warned that the k-mesh looks too coarse for this response.

On the structure relaxed in r2SCAN+EpsX+D4, polymorph S33 (84 atoms, Cm, 13.889 Å³ an atom). The gaps are between the points of a coarse k-mesh, and so are upper limits
method and order                E (eV)         gap (eV)  net moment (μB)  moments (μB)
r2SCAN+EpsX+D4, lowest order    -154718.75023  3.866     0.0              Co +2.53,-2.53,-2.53,+2.53
r2SCAN+EpsX+D4, parallel spins  -154718.70111  3.862     12.0             Co +2.53,+2.53,+2.53,+2.53
HSE06+D4, lowest order          -154469.48982  2.182     0.0              Co +2.45,-2.45,-2.45,+2.45

The lowest order's own cell after that relaxation, and its moments over 0.3 μB, polymorph S33
a =   0.0058   6.3355  -0.3842  (Å; length 6.347)
b =  -9.2526  -0.0074  -0.2624  (Å; length 9.256)
c =  -4.5406  -1.9661  19.8929  (Å; length 20.499)
element  fractional position   moment (μB)
Co       0.0334 0.0677 0.6196  +2.53
Co       0.5664 0.0677 0.6196  -2.53
Co       0.0334 0.5677 0.6196  -2.53
Co       0.5664 0.5677 0.6196  +2.53

### Limits

An order is the lowest only among the collinear ones that were tried, and on the one state of the open shells that they started from. Any temperature is for classical spins with fitted couplings. For an open f shell that isn't half filled, those leave out the shell's large anisotropy, and the temperature is no prediction.

## Charges and bonding of CoSn4S2N2O12 in polymorph S33

It is one ordered structure, in space group P1.

Bader's analysis divides space at the surfaces across which the electron density has no gradient, so that each nucleus has a basin. The basins were found in the density of all electrons, rebuilt from the projector-augmented waves, with the weights of Yu and Trinkle in critic2. The smooth valence density was then added up in them, since a grid can't resolve the cusps at the nuclei.

The cell has 42 atoms, and these vectors in Å, which fix the axes x, y and z and all fractional coordinates: a₁ = (4.6854, 0.0020, 0.0176); a₂ = (0.0024, 6.4169, -0.0172); a₃ = (-0.4024, -0.8332, 20.1524). The density is that of r²SCAN+rVV10 in VASP at 600 eV, on a 4×3×1 mesh of k-points, and is tabulated on a grid of 80×108×360 points. A Hubbard U − J of 2.4 eV on the d shell of Co is added, as calculated in VASP for this composition, chosen within the range tried to match HSE06's moment, and the structure is kept as it was relaxed, without a U and with the relaxation's own spins. The spins are in the lowest collinear order that was found for a cell of 42 atoms, with opposed sublattices.

```
       N       E                     dE             d eps       ncg     rms          rms(c)
DAV:   1     0.116468600918E+05    0.11647E+05   -0.69688E+04  9432   0.101E+04
DAV:   2     0.519461635701E+04   -0.64522E+04   -0.53559E+04  6264   0.241E+03
DAV:   3     0.145362574709E+04   -0.37410E+04   -0.34874E+04  7888   0.859E+02
DAV:   4     0.575394697040E+02   -0.13961E+04   -0.12909E+04 11320   0.745E+02
DAV:   5    -0.391698008212E+03   -0.44924E+03   -0.40740E+03 11432   0.596E+02
DAV:   6    -0.565817306349E+03   -0.17412E+03   -0.16314E+03 11632   0.395E+02    0.740E+01
DAV:   7    -0.485827469085E+03    0.79990E+02   -0.57974E+02 11648   0.342E+02    0.494E+01
DAV:   8    -0.485066160551E+03    0.76131E+00   -0.10079E+02 11256   0.181E+02    0.389E+01
DAV:   9    -0.484614964670E+03    0.45120E+00   -0.91454E+01 11632   0.192E+02    0.180E+01
DAV:  10    -0.485230711953E+03   -0.61575E+00   -0.22450E+01 11584   0.612E+01    0.220E+01
DAV:  11    -0.485508414841E+03   -0.27770E+00   -0.19998E+00 11392   0.195E+01    0.301E+01
DAV:  12    -0.484769527790E+03    0.73889E+00   -0.53664E+00 11440   0.417E+01    0.691E+00
DAV:  13    -0.484895150250E+03   -0.12562E+00   -0.12540E+00 11344   0.847E+00    0.558E+00
DAV:  14    -0.484904301008E+03   -0.91508E-02   -0.86258E-02 11584   0.279E+00    0.504E+00
DAV:  15    -0.484918105404E+03   -0.13804E-01   -0.29575E-02 11480   0.404E+00    0.348E+00
DAV:  16    -0.484928027170E+03   -0.99218E-02   -0.47307E-02 11528   0.596E+00    0.191E+00
DAV:  17    -0.484925076716E+03    0.29505E-02   -0.20227E-02 11544   0.278E+00    0.119E+00
DAV:  18    -0.484927234204E+03   -0.21575E-02   -0.58491E-03 11632   0.147E+00    0.817E-01
DAV:  19    -0.484927461595E+03   -0.22739E-03   -0.11712E-02 11512   0.357E+00    0.243E-01
DAV:  20    -0.484928836961E+03   -0.13754E-02   -0.10426E-02 11648   0.138E+00    0.381E-01
DAV:  21    -0.484929327209E+03   -0.49025E-03   -0.12694E-03 11648   0.704E-01    0.396E-01
DAV:  22    -0.484930809508E+03   -0.14823E-02   -0.21684E-03 11008   0.165E+00    0.303E-01
DAV:  23    -0.484931470400E+03   -0.66089E-03   -0.23558E-03 10264   0.155E+00    0.227E-01
DAV:  24    -0.484931774282E+03   -0.30388E-03   -0.11750E-03 11496   0.590E-01    0.928E-02
DAV:  25    -0.484931908130E+03   -0.13385E-03   -0.17867E-04  8224   0.215E-01    0.651E-02
DAV:  26    -0.484932202625E+03   -0.29449E-03   -0.42534E-04  6824   0.547E-01    0.577E-02
DAV:  27    -0.484932335307E+03   -0.13268E-03   -0.21281E-04  6432   0.324E-01    0.855E-02
DAV:  28    -0.484932422832E+03   -0.87526E-04   -0.18301E-04  6464   0.218E-01    0.101E-01
DAV:  29    -0.484932466763E+03   -0.43930E-04   -0.97481E-05  5440   0.299E-01    0.803E-02
DAV:  30    -0.484932487474E+03   -0.20712E-04   -0.14112E-04  5728   0.268E-01    0.604E-02
DAV:  31    -0.484932500408E+03   -0.12933E-04   -0.11988E-04  5624   0.120E-01    0.321E-02
DAV:  32    -0.484932503754E+03   -0.33466E-05   -0.61112E-05  5912   0.695E-02
   1 F= -.48493250E+03 E0= -.48493250E+03  d E =-.117551E-59  mag=    -0.0000
```

This is critic2's table, with the atoms in order of atomic number. Volumes are in bohr³, each of 0.14818 Å³. The last column has the valence electrons in each basin, and the columns cp, ncp and mult, which label the sites, aren't used. Nor are Pop and Lap, the sums of the whole density and its Laplacian, which the cusps spoil.

```
* Integrated atomic properties
# Integrable properties 1 to 4
# Id   cp   ncp   Name  Z   mult     Volume            Pop             Lap          electrons
  1    1    1      N    7   --   1.45469705E+02  7.00568842E+00 -5.69820144E-03  5.01080808E+00
  2    2    2      N    7   --   1.74291922E+02  6.98023254E+00 -2.20515408E-02  4.99152779E+00
  3    3    3      N    7   --   1.45566242E+02  6.94018252E+00  4.83600030E-02  4.93459063E+00
  4    4    4      N    7   --   1.46523443E+02  6.96169743E+00 -1.59280829E-02  4.97312864E+00
  5    5    5      O    8   --   9.16788202E+01  9.30941044E+00  6.66891330E-01  7.29765759E+00
  6    6    6      O    8   --   8.84637939E+01  9.27226318E+00  3.56541802E-02  7.29984747E+00
  7    7    7      O    8   --   8.71733625E+01  9.28372839E+00  4.98924348E-02  7.30013629E+00
  8    8    8      O    8   --   8.50301472E+01  9.29105341E+00  1.62186336E-01  7.30830137E+00
  9    9    9      O    8   --   8.60305054E+01  9.35817911E+00 -5.06973484E-02  7.27151270E+00
  10   10   10     O    8   --   9.07159045E+01  9.28715765E+00 -2.86523847E-03  7.28127574E+00
  11   11   11     O    8   --   1.09257344E+02  9.37867984E+00  3.39467876E-02  7.32113834E+00
  12   12   12     O    8   --   8.60973227E+01  9.28779288E+00 -4.32117357E-02  7.27146909E+00
  13   13   13     O    8   --   1.47461014E+02  9.21850313E+00  1.96819177E-01  7.22545568E+00
  14   14   14     O    8   --   1.02756127E+02  9.26986768E+00 -9.32526076E-02  7.28873354E+00
  15   15   15     O    8   --   8.83084532E+01  9.27703918E+00 -2.38530413E-01  7.29995710E+00
  16   16   16     O    8   --   1.01787835E+02  9.15031076E+00 -1.85268290E-01  7.17988036E+00
  17   17   17     O    8   --   8.71467412E+01  9.30794389E+00  2.42303872E-02  7.29997368E+00
  18   18   18     O    8   --   8.89795211E+01  9.37199784E+00  2.29265435E-02  7.29705647E+00
  19   19   19     O    8   --   8.84043805E+01  9.36560561E+00 -1.12901094E+00  7.30170780E+00
  20   20   20     O    8   --   8.81104477E+01  9.27348222E+00  3.16631833E-02  7.29542478E+00
  21   21   21     O    8   --   1.25816655E+02  9.30867317E+00 -8.59548055E-02  7.29941151E+00
  22   22   22     O    8   --   9.08020684E+01  9.28095650E+00  2.91311846E-03  7.28143316E+00
  23   23   23     O    8   --   1.06398962E+02  9.33419240E+00 -2.45892770E-02  7.32286859E+00
  24   24   24     O    8   --   7.81658977E+01  9.30682620E+00  4.08158894E-02  7.28207588E+00
  25   25   25     O    8   --   1.65437584E+02  9.22495742E+00  4.03456555E-01  7.21444095E+00
  26   26   26     O    8   --   1.02644724E+02  9.29087582E+00 -6.66906030E-02  7.28784832E+00
  27   27   27     O    8   --   8.52118800E+01  9.41515912E+00 -9.46584598E-02  7.28313062E+00
  28   28   28     O    8   --   8.70397897E+01  9.24286354E+00  4.04847917E-03  7.22816947E+00
  29   29   29     S    16  --   1.68661602E+02  1.66791768E+01 -7.95184776E-03  6.87106108E+00
  30   30   30     S    16  --   1.06445500E+02  1.40763572E+01 -1.12257240E-01  3.61363229E+00
  31   31   31     S    16  --   2.70019298E+01  1.20800513E+01 -1.47924159E-02  2.25610916E+00
  32   32   32     S    16  --   1.04368043E+02  1.32926785E+01  3.82888851E-02  3.51588441E+00
  33   33   33     Co   27  --   7.67426617E+01  2.49621760E+01  5.30043974E-03  1.57318581E+01
  34   34   34     Co   27  --   7.69945669E+01  2.58094366E+01  1.25598093E-02  1.57328731E+01
  35   35   35     Sn   50  --   6.69166986E+01  5.70478261E+01  3.32649925E-01  1.14024313E+01
  36   36   36     Sn   50  --   6.72161202E+01  4.57901146E+01  4.02542585E-03  1.14046876E+01
  37   37   37     Sn   50  --   7.11885285E+01  4.59413696E+01  3.08679013E-02  1.14624931E+01
  38   38   38     Sn   50  --   7.03274231E+01  4.57205210E+01  5.14189991E-03  1.14287035E+01
  39   39   39     Sn   50  --   6.74119397E+01  4.74503410E+01  1.35166150E-02  1.14046784E+01
  40   40   40     Sn   50  --   6.72308521E+01  4.56512265E+01  1.32529431E-02  1.14049102E+01
  41   41   41     Sn   50  --   7.57681328E+01  4.58642595E+01  2.59263010E-02  1.16026928E+01
  42   42   42     Sn   50  --   7.00781984E+01  4.83805705E+01 -1.31201086E-02  1.14281566E+01
  43    --   --    ??   --  --   1.45965785E+00  9.06608363E-02  1.19460788E-03  9.08646954E-02
------------------------------------------------------------------------------------------------
  Sum                            4.08858245E+03  7.39832086E+02 -1.53462115E-11  3.33999998E+02
```

critic2 took 13.4 s, reading the grids included, with 16 threads (AMD EPYC).

The basins hold 334.000 of the cell's 334 valence electrons, and fill 605.87 of its 605.87 Å³. An atom's charge is the valence count that the calculation gives it, less the electrons N in its basin. Its radius is that of a sphere of the basin's volume.

The moments are sums of VASP's spin density in soft-edged spheres round the atoms, as large as can be without overlapping (radii Co 0.86 Å). They miss the spin between the spheres, so they can lie below VASP's projected moments.

| Site | Atoms | Fractional position | Valence | N | Charge (e) | Volume (Å³) | Radius (Å) | Moment in a sphere (μB) |
| --- | --- | --- | --- | --- | --- | --- | --- | --- |
| Co1 | 1 | 0.175 0.117 0.626 | 17 | 15.732 | +1.268 | 11.37 | 1.40 | +2.43 |
| Co2 | 1 | 0.173 0.656 0.627 | 17 | 15.733 | +1.267 | 11.41 | 1.40 | -2.43 |
| Sn1 | 1 | 0.665 0.934 0.975 | 14 | 11.402 | +2.598 | 9.92 | 1.33 | 0.00 |
| Sn2 | 1 | 0.157 0.666 0.857 | 14 | 11.405 | +2.595 | 9.96 | 1.33 | 0.00 |
| Sn3 | 1 | 0.638 0.902 0.742 | 14 | 11.463 | +2.537 | 10.55 | 1.36 | 0.00 |
| Sn4 | 1 | 0.172 0.707 0.096 | 14 | 11.429 | +2.571 | 10.42 | 1.36 | 0.00 |
| Sn5 | 1 | 0.660 0.435 0.977 | 14 | 11.405 | +2.595 | 9.99 | 1.34 | 0.00 |
| Sn6 | 1 | 0.157 0.170 0.857 | 14 | 11.405 | +2.595 | 9.96 | 1.33 | 0.00 |
| Sn7 | 1 | 0.642 0.401 0.735 | 14 | 11.603 | +2.397 | 11.23 | 1.39 | 0.00 |
| Sn8 | 1 | 0.172 0.195 0.095 | 14 | 11.428 | +2.572 | 10.38 | 1.35 | 0.00 |
| S1 | 1 | 0.882 0.386 0.625 | 6 | 6.871 | -0.871 | 24.99 | 1.81 | 0.00 |
| S2 | 1 | 0.890 0.972 0.262 | 6 | 3.614 | +2.386 | 15.77 | 1.56 | 0.00 |
| S3 | 1 | 0.668 0.877 0.564 | 6 | 2.256 | +3.744 | 4.00 | 0.98 | 0.00 |
| S4 | 1 | 0.656 0.463 0.191 | 6 | 3.516 | +2.484 | 15.47 | 1.55 | 0.00 |
| N1 | 1 | 0.019 0.350 0.464 | 5 | 5.011 | -0.011 | 21.56 | 1.73 | 0.00 |
| N2 | 1 | 0.855 0.365 0.425 | 5 | 4.992 | +0.008 | 25.83 | 1.83 | 0.00 |
| N3 | 1 | 0.349 0.781 0.408 | 5 | 4.935 | +0.065 | 21.57 | 1.73 | 0.00 |
| N4 | 1 | 0.506 0.883 0.386 | 5 | 4.973 | +0.027 | 21.71 | 1.73 | 0.00 |
| O1 | 1 | 0.382 0.944 0.050 | 6 | 7.298 | -1.298 | 13.59 | 1.48 | 0.00 |
| O2 | 1 | 0.866 0.690 0.021 | 6 | 7.300 | -1.300 | 13.11 | 1.46 | 0.00 |
| O3 | 1 | 0.454 0.181 0.933 | 6 | 7.300 | -1.300 | 12.92 | 1.46 | 0.00 |
| O4 | 1 | 0.369 0.913 0.820 | 6 | 7.308 | -1.308 | 12.60 | 1.44 | 0.00 |
| O5 | 1 | 0.414 0.658 0.703 | 6 | 7.271 | -1.271 | 12.75 | 1.45 | -0.04 |
| O6 | 1 | 0.871 0.660 0.778 | 6 | 7.281 | -1.281 | 13.44 | 1.48 | 0.00 |
| O7 | 1 | 0.486 0.064 0.563 | 6 | 7.321 | -1.321 | 16.19 | 1.57 | +0.02 |
| O8 | 1 | 0.415 0.136 0.702 | 6 | 7.271 | -1.271 | 12.76 | 1.45 | +0.04 |
| O9 | 1 | 0.024 0.772 0.271 | 6 | 7.226 | -1.226 | 21.85 | 1.73 | 0.00 |
| O10 | 1 | 0.497 0.653 0.168 | 6 | 7.289 | -1.289 | 15.23 | 1.54 | 0.00 |
| O11 | 1 | 0.866 0.191 0.021 | 6 | 7.300 | -1.300 | 13.09 | 1.46 | 0.00 |
| O12 | 1 | 0.008 0.958 0.143 | 6 | 7.180 | -1.180 | 15.08 | 1.53 | 0.00 |
| O13 | 1 | 0.455 0.677 0.933 | 6 | 7.300 | -1.300 | 12.91 | 1.46 | 0.00 |
| O14 | 1 | 0.950 0.424 0.900 | 6 | 7.297 | -1.297 | 13.19 | 1.47 | 0.00 |
| O15 | 1 | 0.951 0.924 0.900 | 6 | 7.302 | -1.302 | 13.10 | 1.46 | 0.00 |
| O16 | 1 | 0.368 0.412 0.814 | 6 | 7.295 | -1.295 | 13.06 | 1.46 | 0.00 |
| O17 | 1 | 0.886 0.869 0.515 | 6 | 7.299 | -1.299 | 18.64 | 1.64 | 0.00 |
| O18 | 1 | 0.871 0.155 0.778 | 6 | 7.281 | -1.281 | 13.46 | 1.48 | 0.00 |
| O19 | 1 | 0.486 0.691 0.564 | 6 | 7.323 | -1.323 | 15.77 | 1.56 | -0.02 |
| O20 | 1 | 0.852 0.888 0.634 | 6 | 7.282 | -1.282 | 11.58 | 1.40 | 0.00 |
| O21 | 1 | 0.061 0.154 0.277 | 6 | 7.214 | -1.214 | 24.52 | 1.80 | 0.00 |
| O22 | 1 | 0.497 0.266 0.168 | 6 | 7.288 | -1.288 | 15.21 | 1.54 | 0.00 |
| O23 | 1 | 0.350 0.445 0.050 | 6 | 7.283 | -1.283 | 12.63 | 1.44 | 0.00 |
| O24 | 1 | 0.936 0.457 0.139 | 6 | 7.228 | -1.228 | 12.90 | 1.45 | 0.00 |

The density also has 1 maxima away from the nuclei, whose 0.09 electrons a cell belong to no atom here. The largest holds 0.09.

For an error bar the charges were found again in r²SCAN+U with lighter settings: 500 eV, a 2×2×1 mesh, a grid of 72×90×288 points and no rVV10.

```
* Integrated atomic properties
# Integrable properties 1 to 4
# Id   cp   ncp   Name  Z   mult     Volume            Pop             Lap          electrons
  1    1    1      N    7   --   1.46145971E+02  6.99105180E+00  8.59822595E-02  5.02991937E+00
  2    2    2      N    7   --   1.73373741E+02  6.95572895E+00  1.61342683E-02  4.97262862E+00
  3    3    3      N    7   --   1.46157844E+02  6.93149082E+00 -1.14380225E-02  4.95156539E+00
  4    4    4      N    7   --   1.47797145E+02  7.01689188E+00  1.43956510E-01  5.04719866E+00
  5    5    5      O    8   --   9.18003864E+01  9.27178831E+00 -5.37667457E-01  7.29960896E+00
  6    6    6      O    8   --   8.84834074E+01  9.33719485E+00 -1.62919945E-01  7.30090282E+00
  7    7    7      O    8   --   8.71649908E+01  9.28265591E+00  1.32047949E-01  7.30125434E+00
  8    8    8      O    8   --   8.49698027E+01  9.32473776E+00  1.10969893E-01  7.30890987E+00
  9    9    9      O    8   --   8.59560581E+01  9.26932008E+00  1.92778856E-01  7.27042182E+00
  10   10   10     O    8   --   9.09582572E+01  9.27676193E+00 -3.54833037E-01  7.28455957E+00
  11   11   11     O    8   --   1.09139984E+02  9.33575511E+00  2.07102944E-02  7.31530333E+00
  12   12   12     O    8   --   8.60410588E+01  9.27019645E+00  1.15369850E-01  7.27053620E+00
  13   13   13     O    8   --   1.46989566E+02  9.19857513E+00  5.41989627E-02  7.21789889E+00
  14   14   14     O    8   --   1.03312185E+02  9.26744701E+00  5.29677612E-02  7.28576236E+00
  15   15   15     O    8   --   8.83297006E+01  9.31813196E+00 -1.02096060E-01  7.30101648E+00
  16   16   16     O    8   --   1.01374183E+02  9.17216911E+00  3.59851727E-02  7.17706721E+00
  17   17   17     O    8   --   8.71400196E+01  9.30569504E+00  2.57416730E-01  7.30111353E+00
  18   18   18     O    8   --   8.90382296E+01  9.29701671E+00  2.37997029E-02  7.29894967E+00
  19   19   19     O    8   --   8.84619182E+01  9.29457042E+00  1.60283196E-01  7.30364294E+00
  20   20   20     O    8   --   8.80710340E+01  9.26445904E+00 -8.55013526E-02  7.29624536E+00
  21   21   21     O    8   --   1.25572846E+02  9.27679372E+00 -2.45449633E-02  7.29139930E+00
  22   22   22     O    8   --   9.10400664E+01  9.35769234E+00 -2.19276649E-01  7.28466559E+00
  23   23   23     O    8   --   1.06286709E+02  9.31491371E+00 -4.14656436E-02  7.31635560E+00
  24   24   24     O    8   --   7.81251420E+01  9.25894389E+00 -6.37402294E-02  7.27807729E+00
  25   25   25     O    8   --   1.65367839E+02  9.23743911E+00  4.25731224E-02  7.20779699E+00
  26   26   26     O    8   --   1.03050441E+02  9.34517560E+00 -2.60019644E-02  7.28457586E+00
  27   27   27     O    8   --   8.51201861E+01  9.28601833E+00 -2.79892409E-04  7.28252812E+00
  28   28   28     O    8   --   8.74621063E+01  9.26305676E+00  3.83136185E-02  7.23002052E+00
  29   29   29     S    16  --   1.68330463E+02  1.67258105E+01 -1.87856576E-02  6.86632602E+00
  30   30   30     S    16  --   1.07119439E+02  1.32732294E+01 -3.59852524E-01  3.62860965E+00
  31   31   31     S    16  --   2.74257017E+01  1.23396639E+01  5.37721856E-02  2.28184092E+00
  32   32   32     S    16  --   1.02859449E+02  1.33474700E+01 -1.42147896E-02  3.52053567E+00
  33   33   33     Co   27  --   7.70720603E+01  2.42729022E+01  1.58705591E-02  1.57340447E+01
  34   34   34     Co   27  --   7.73652093E+01  2.45586723E+01 -6.87164525E-04  1.57353656E+01
  35   35   35     Sn   50  --   6.68726547E+01  5.32428421E+01  3.75442116E-01  1.14002067E+01
  36   36   36     Sn   50  --   6.71911698E+01  4.79899018E+01  1.01961066E-02  1.14025765E+01
  37   37   37     Sn   50  --   7.10070435E+01  4.75186155E+01  4.57311406E-02  1.14600962E+01
  38   38   38     Sn   50  --   7.03475597E+01  4.52290108E+01 -1.38666497E-03  1.14276593E+01
  39   39   39     Sn   50  --   6.74370258E+01  4.56344080E+01  8.30426619E-03  1.14032241E+01
  40   40   40     Sn   50  --   6.72046561E+01  4.59642457E+01  1.18649117E-02  1.14028774E+01
  41   41   41     Sn   50  --   7.54986549E+01  4.59873875E+01  2.96565194E-02  1.15994780E+01
  42   42   42     Sn   50  --   7.01205436E+01  4.51364467E+01 -9.63393332E-03  1.14272293E+01
------------------------------------------------------------------------------------------------
  Sum                            4.08858245E+03  7.31942278E+02 -1.58478768E-11  3.33999995E+02
```

critic2 took 6.3 s, reading the grids included, with 16 threads (AMD EPYC).

Then they were found with those settings in the hybrid HSE06, with no U.

```
       N       E                     dE             d eps       ncg     rms          rms(c)
DAV:   1    -0.339985612563E+03   -0.33999E+03   -0.54091E+00  5216   0.237E+01    0.172E+00
DAV:   2    -0.340065221528E+03   -0.79609E-01   -0.60737E-01  5428   0.723E+00    0.112E+00
DAV:   3    -0.340070209233E+03   -0.49877E-02   -0.77836E-02  5040   0.348E+00    0.835E-01
DAV:   4    -0.340072802986E+03   -0.25938E-02   -0.23268E-02  4244   0.171E+00    0.596E-01
DAV:   5    -0.340073737499E+03   -0.93451E-03   -0.41796E-03  2508   0.984E-01    0.452E-01
DAV:   6    -0.340074032431E+03   -0.29493E-03   -0.13283E-03  1736   0.539E-01    0.341E-01
DAV:   7    -0.340074203658E+03   -0.17123E-03   -0.85939E-04  1664   0.593E-01    0.258E-01
DAV:   8    -0.340074326234E+03   -0.12258E-03   -0.78712E-04  1600   0.457E-01    0.195E-01
DAV:   9    -0.340074423539E+03   -0.97305E-04   -0.65192E-04  1612   0.544E-01    0.148E-01
DAV:  10    -0.340074512261E+03   -0.88722E-04   -0.67377E-04  1600   0.417E-01    0.113E-01
DAV:  11    -0.340074585130E+03   -0.72869E-04   -0.53455E-04  1608   0.528E-01    0.858E-02
DAV:  12    -0.340074649983E+03   -0.64852E-04   -0.51171E-04  1600   0.379E-01    0.668E-02
DAV:  13    -0.340074703925E+03   -0.53942E-04   -0.41886E-04  1596   0.473E-01    0.517E-02
DAV:  14    -0.340074748864E+03   -0.44939E-04   -0.37172E-04  1576   0.348E-01
   1 F= -.34007475E+03 E0= -.34007475E+03  d E =-.150911E-28  mag=    -0.0000
```

```
* Integrated atomic properties
# Integrable properties 1 to 4
# Id   cp   ncp   Name  Z   mult     Volume            Pop             Lap          electrons
  1    1    1      N    7   --   1.46388146E+02  6.99012571E+00  8.39913441E-02  5.02831392E+00
  2    2    2      N    7   --   1.73583523E+02  6.95746931E+00  1.42844981E-02  4.97364864E+00
  3    3    3      N    7   --   1.46140130E+02  6.93214519E+00 -7.70791348E-03  4.95173443E+00
  4    4    4      N    7   --   1.47899289E+02  7.01687794E+00  1.61254855E-01  5.04681302E+00
  5    5    5      O    8   --   9.19289292E+01  9.27774541E+00 -5.27316079E-01  7.30580351E+00
  6    6    6      O    8   --   8.86091131E+01  9.34274351E+00 -1.70589794E-01  7.30665852E+00
  7    7    7      O    8   --   8.72946124E+01  9.28780235E+00  1.38643208E-01  7.30682532E+00
  8    8    8      O    8   --   8.50651784E+01  9.32883121E+00  1.02138568E-01  7.31338476E+00
  9    9    9      O    8   --   8.60608524E+01  9.27626655E+00  1.87409872E-01  7.27787813E+00
  10   10   10     O    8   --   9.11659122E+01  9.28428708E+00 -3.41308388E-01  7.29233448E+00
  11   11   11     O    8   --   1.09264040E+02  9.34246182E+00  2.27673743E-02  7.32203607E+00
  12   12   12     O    8   --   8.61469569E+01  9.27714308E+00  1.10855067E-01  7.27807751E+00
  13   13   13     O    8   --   1.47695685E+02  9.21385269E+00  5.73006475E-02  7.23323597E+00
  14   14   14     O    8   --   1.03736259E+02  9.28001979E+00  5.09409042E-02  7.29831311E+00
  15   15   15     O    8   --   8.84540565E+01  9.32361950E+00 -1.00848860E-01  7.30673680E+00
  16   16   16     O    8   --   1.01628961E+02  9.18582048E+00  2.84749756E-02  7.19092088E+00
  17   17   17     O    8   --   8.72681185E+01  9.31078339E+00  2.60776510E-01  7.30660254E+00
  18   18   18     O    8   --   8.91862673E+01  9.30244493E+00  2.27814221E-02  7.30477082E+00
  19   19   19     O    8   --   8.86095694E+01  9.29983219E+00  1.54842982E-01  7.30936105E+00
  20   20   20     O    8   --   8.81992945E+01  9.27004737E+00 -8.64357640E-02  7.30215408E+00
  21   21   21     O    8   --   1.25649145E+02  9.28415010E+00 -3.14984762E-02  7.29867794E+00
  22   22   22     O    8   --   9.12490752E+01  9.36520999E+00 -2.10687238E-01  7.29245042E+00
  23   23   23     O    8   --   1.06441060E+02  9.32167214E+00 -4.14851255E-02  7.32311020E+00
  24   24   24     O    8   --   7.83636919E+01  9.27043437E+00 -6.48047967E-02  7.28915074E+00
  25   25   25     O    8   --   1.66421097E+02  9.25308975E+00  4.45643516E-02  7.22353598E+00
  26   26   26     O    8   --   1.03465183E+02  9.35780350E+00 -3.51594206E-02  7.29715434E+00
  27   27   27     O    8   --   8.52472042E+01  9.29194287E+00 -8.49287673E-04  7.28852530E+00
  28   28   28     O    8   --   8.77163477E+01  9.27840677E+00  3.96591047E-02  7.24503104E+00
  29   29   29     S    16  --   1.67830140E+02  1.67174297E+01 -1.35484850E-02  6.85814922E+00
  30   30   30     S    16  --   1.05442587E+02  1.32367614E+01 -3.65191112E-01  3.59145005E+00
  31   31   31     S    16  --   2.70352261E+01  1.23219993E+01  5.35360835E-02  2.26260582E+00
  32   32   32     S    16  --   1.01858967E+02  1.33220266E+01 -1.27273846E-02  3.49377704E+00
  33   33   33     Co   27  --   7.71804904E+01  2.42718504E+01  1.65345710E-02  1.57338654E+01
  34   34   34     Co   27  --   7.74724532E+01  2.45575548E+01 -2.24367613E-03  1.57351321E+01
  35   35   35     Sn   50  --   6.65884904E+01  5.32312845E+01  3.69245221E-01  1.13884550E+01
  36   36   36     Sn   50  --   6.68980372E+01  4.79776812E+01  4.90354186E-03  1.13904377E+01
  37   37   37     Sn   50  --   7.05690369E+01  4.75023687E+01  5.19719155E-02  1.14436616E+01
  38   38   38     Sn   50  --   6.99213274E+01  4.52128659E+01 -9.30213265E-04  1.14113632E+01
  39   39   39     Sn   50  --   6.71509399E+01  4.56218838E+01  9.29498873E-03  1.13906533E+01
  40   40   40     Sn   50  --   6.69103848E+01  4.59519079E+01  1.04909770E-02  1.13906393E+01
  41   41   41     Sn   50  --   7.51449275E+01  4.59732563E+01  2.71765500E-02  1.15852834E+01
  42   42   42     Sn   50  --   6.97017412E+01  4.51207123E+01 -1.05075184E-02  1.14112822E+01
------------------------------------------------------------------------------------------------
  Sum                            4.08858245E+03  7.31942612E+02 -5.46744594E-12  3.33999995E+02
```

The error bar is the root of the sum of the squares of the two changes in each element's mean. It covers the settings and the choice between these two functionals, and not the choice of how to divide space.

| Element | First run (e) | Lighter settings (e) | HSE06 (e) | ± |
| --- | --- | --- | --- | --- |
| Co | +1.268 | +1.265 | +1.266 | 0.002 |
| Sn | +2.558 | +2.560 | +2.574 | 0.014 |
| S | +1.936 | +1.926 | +1.949 | 0.025 |
| N | +0.023 | 0.000 | 0.000 | 0.023 |
| O | -1.281 | -1.280 | -1.288 | 0.009 |

Hirshfeld's rule divides space otherwise. It shares the density at each point among the atoms in proportion to their free, neutral densities, and usually gives smaller charges. Here it was applied to the smooth valence density of the first run.

```
* Integrated atomic properties
# Integrable properties 1 to 4
# Id   cp   ncp   Name  Z   mult     Volume            Pop             Lap          electrons
  1    1    1      N    7   --   1.44646989E+02  6.99498611E+00 -6.12917819E-02  5.00013388E+00
  2    2    2      N    7   --   1.73218773E+02  6.98084713E+00  2.33638922E-02  4.99211100E+00
  3    3    3      N    7   --   1.48181105E+02  6.99873222E+00  2.32126894E-02  4.99323749E+00
  4    4    4      N    7   --   1.46707355E+02  6.99068118E+00 -2.28991295E-02  5.00217325E+00
  5    5    5      O    8   --   5.49191671E+01  8.34157968E+00 -2.51461692E+00  6.32250888E+00
  6    6    6      O    8   --   5.37982233E+01  8.30400856E+00 -2.52835270E+00  6.32459888E+00
  7    7    7      O    8   --   5.31521628E+01  8.31266235E+00 -2.53733027E+00  6.32191795E+00
  8    8    8      O    8   --   5.20191929E+01  8.31074227E+00 -2.55137674E+00  6.32033943E+00
  9    9    9      O    8   --   5.29965564E+01  8.41932483E+00 -2.36814480E+00  6.33021543E+00
  10   10   10     O    8   --   5.46781617E+01  8.32867127E+00 -2.51252558E+00  6.31610526E+00
  11   11   11     O    8   --   7.40022752E+01  8.26716311E+00 -2.17324071E+00  6.20293384E+00
  12   12   12     O    8   --   5.30352525E+01  8.34895725E+00 -2.36404159E+00  6.33019552E+00
  13   13   13     O    8   --   1.06214999E+02  8.22727466E+00 -1.74060676E+00  6.22470840E+00
  14   14   14     O    8   --   6.87142429E+01  8.20730798E+00 -2.31306192E+00  6.21661764E+00
  15   15   15     O    8   --   5.37134407E+01  8.30816046E+00 -2.52976851E+00  6.32404124E+00
  16   16   16     O    8   --   6.45333213E+01  8.32730240E+00 -2.11400148E+00  6.35071169E+00
  17   17   17     O    8   --   5.31440342E+01  8.33685915E+00 -2.53877044E+00  6.32171465E+00
  18   18   18     O    8   --   5.39175926E+01  8.40124625E+00 -2.54251041E+00  6.31934726E+00
  19   19   19     O    8   --   5.34388476E+01  8.39161372E+00 -2.54902392E+00  6.32069445E+00
  20   20   20     O    8   --   5.38048982E+01  8.30890189E+00 -2.52291011E+00  6.32405639E+00
  21   21   21     O    8   --   9.00053168E+01  8.24180836E+00 -1.82287075E+00  6.22257605E+00
  22   22   22     O    8   --   5.47042113E+01  8.32242298E+00 -2.51164222E+00  6.31621624E+00
  23   23   23     O    8   --   7.23309146E+01  8.22008702E+00 -2.17371781E+00  6.20207494E+00
  24   24   24     O    8   --   4.98034380E+01  8.23344265E+00 -2.63487058E+00  6.20504327E+00
  25   25   25     O    8   --   1.18900969E+02  8.24297824E+00 -1.68970065E+00  6.22298096E+00
  26   26   26     O    8   --   6.87712000E+01  8.22938811E+00 -2.31796899E+00  6.21675021E+00
  27   27   27     O    8   --   5.29232680E+01  8.46363233E+00 -2.50932896E+00  6.32470675E+00
  28   28   28     O    8   --   5.55525770E+01  8.26096598E+00 -2.59080474E+00  6.23829899E+00
  29   29   29     S    16  --   1.33794833E+02  1.59521457E+01 -1.42970938E-01  6.16014079E+00
  30   30   30     S    16  --   1.79231041E+02  1.60608599E+01  3.47618498E+00  5.61756415E+00
  31   31   31     S    16  --   9.92251804E+01  1.53106040E+01  5.37658655E+00  5.52191984E+00
  32   32   32     S    16  --   1.59333574E+02  1.53073095E+01  3.96386172E+00  5.55173448E+00
  33   33   33     Co   27  --   1.28084505E+02  2.59583605E+01  2.06249827E+00  1.67118831E+01
  34   34   34     Co   27  --   1.27980313E+02  2.68052300E+01  2.05231323E+00  1.67124509E+01
  35   35   35     Sn   50  --   1.36786135E+02  5.89971205E+01  5.07568012E+00  1.33660553E+01
  36   36   36     Sn   50  --   1.36101443E+02  4.77324346E+01  5.08874019E+00  1.33610914E+01
  37   37   37     Sn   50  --   1.38695836E+02  4.78284926E+01  4.89466542E+00  1.33646894E+01
  38   38   38     Sn   50  --   1.51296720E+02  4.76280336E+01  5.16426755E+00  1.33491548E+01
  39   39   39     Sn   50  --   1.36382392E+02  4.93918678E+01  5.10768629E+00  1.33600804E+01
  40   40   40     Sn   50  --   1.36121036E+02  4.75934676E+01  5.08669277E+00  1.33612319E+01
  41   41   41     Sn   50  --   1.42322373E+02  4.76531402E+01  4.32176002E+00  1.34030976E+01
  42   42   42     Sn   50  --   1.51398583E+02  5.02912718E+01  5.16083571E+00  1.33518940E+01
------------------------------------------------------------------------------------------------
  Sum                            4.08858245E+03  7.39832086E+02 -2.48439491E-09  3.33999998E+02
```

critic2 took 13.7 s, reading the grids included, with 16 threads (AMD EPYC).

| Element | Valence | Mean N | Hirshfeld charge (e) | Bader charge (e) |
| --- | --- | --- | --- | --- |
| Co | 17 | 16.712 | +0.288 | +1.268 |
| Sn | 14 | 13.365 | +0.635 | +2.558 |
| S | 6 | 5.713 | +0.287 | +1.936 |
| N | 5 | 4.997 | +0.003 | +0.023 |
| O | 6 | 6.284 | -0.284 | -1.281 |

The nominal charges are oxidation states that were assumed with the composition, and not calculated, so they need not be this structure's. Against them the mean Bader charges are Co +1.27 for +2 (63%), Sn +2.56 for +4 (64%), S +1.94 for +6 (32%), N +0.02 for -3 (the opposite sign) and O -1.28 for -2 (64%).

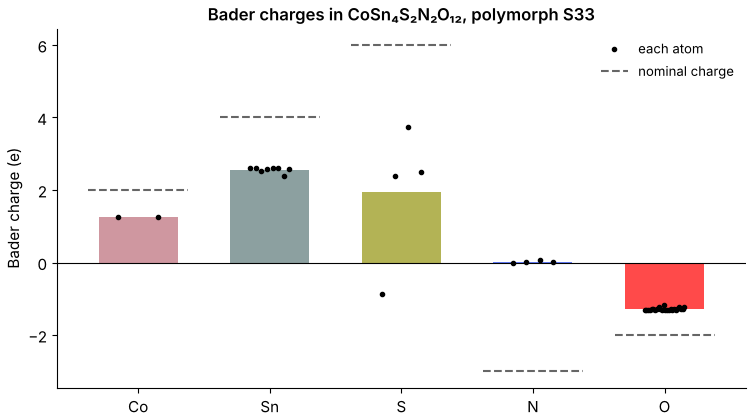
The Bader charge of each atom (dots) and each element's mean (bars), with the assumed nominal charges (dashed).

Neighbours are pairs with no third atom in the sphere that they span, and within 1.2 times either atom's nearest distance, with each distance scaled by the two covalent radii. A contact with under a fifth of the density of the densest one between the same elements is left out, as is one whose line dips twice. Along each pair's straight line the density of all electrons was interpolated, and its least value found. That lies close to the bond critical point of an unbent bond. It is low where closed shells touch, and higher where electrons are shared. Its place divides the distance into two radii.

| Pair | Distance (Å) | In the cell | Least density (e/Å³) | First radius (Å) | Second radius (Å) |
| --- | --- | --- | --- | --- | --- |
| N3–N4 | 1.097 | 1 | 4.818 | 0.55 | 0.55 |
| N1–N2 | 1.098 | 1 | 4.809 | 0.55 | 0.55 |
| S3–O17 | 1.425 | 1 | 2.320 | 0.57 | 0.85 |
| S2–O21 | 1.441 | 1 | 2.159 | 0.58 | 0.86 |
| S2–O9 | 1.442 | 1 | 2.152 | 0.58 | 0.87 |
| S3–O7 | 1.469 | 1 | 2.104 | 0.59 | 0.88 |
| S3–O19 | 1.469 | 1 | 2.106 | 0.59 | 0.88 |
| S4–O22 | 1.514 | 1 | 1.866 | 0.61 | 0.91 |
| S4–O10 | 1.514 | 1 | 1.867 | 0.61 | 0.91 |
| S3–O20 | 1.645 | 1 | 1.519 | 0.69 | 0.95 |
| S4–O24 | 1.681 | 1 | 1.367 | 0.72 | 0.96 |
| Sn8–O12 | 1.993 | 1 | 0.809 | 1.02 | 0.98 |
| Sn4–O12 | 1.994 | 1 | 0.808 | 1.02 | 0.98 |
| Sn3–O8 | 2.016 | 1 | 0.754 | 1.03 | 0.99 |
| Sn3–O5 | 2.017 | 1 | 0.754 | 1.03 | 0.99 |
| Sn3–O4 | 2.018 | 1 | 0.728 | 1.03 | 0.99 |
| Sn1–O1 | 2.026 | 1 | 0.723 | 1.03 | 0.99 |
| Sn1–O15 | 2.038 | 1 | 0.703 | 1.04 | 1.00 |
| Sn2–O13 | 2.049 | 1 | 0.683 | 1.04 | 1.00 |
| Sn6–O4 | 2.049 | 1 | 0.691 | 1.04 | 1.00 |
| Sn6–O3 | 2.049 | 1 | 0.683 | 1.04 | 1.00 |
| Sn2–O4 | 2.050 | 1 | 0.689 | 1.05 | 1.00 |
| Sn3–O6 | 2.051 | 1 | 0.695 | 1.05 | 1.00 |
| Sn3–O18 | 2.051 | 1 | 0.695 | 1.05 | 1.00 |
| Sn5–O13 | 2.055 | 1 | 0.684 | 1.05 | 1.01 |
| Sn8–O11 | 2.055 | 1 | 0.673 | 1.05 | 1.01 |
| Sn5–O3 | 2.056 | 1 | 0.682 | 1.05 | 1.01 |
| Sn4–O2 | 2.058 | 1 | 0.668 | 1.05 | 1.01 |
| Sn5–O11 | 2.061 | 1 | 0.674 | 1.05 | 1.01 |
| Sn5–O2 | 2.062 | 1 | 0.673 | 1.05 | 1.01 |
| Sn6–O14 | 2.062 | 1 | 0.675 | 1.05 | 1.01 |
| Sn2–O14 | 2.063 | 1 | 0.673 | 1.05 | 1.01 |
| Sn8–O23 | 2.063 | 1 | 0.676 | 1.05 | 1.01 |
| Sn4–O23 | 2.064 | 1 | 0.675 | 1.05 | 1.01 |
| Sn8–O1 | 2.065 | 1 | 0.666 | 1.05 | 1.01 |
| Sn1–O13 | 2.068 | 1 | 0.662 | 1.05 | 1.01 |
| Sn4–O1 | 2.068 | 1 | 0.662 | 1.05 | 1.01 |
| Sn1–O3 | 2.069 | 1 | 0.661 | 1.06 | 1.01 |
| Sn2–O6 | 2.069 | 1 | 0.655 | 1.06 | 1.01 |
| Sn2–O16 | 2.070 | 1 | 0.663 | 1.06 | 1.01 |
| Sn6–O18 | 2.070 | 1 | 0.655 | 1.06 | 1.01 |
| Sn6–O16 | 2.071 | 1 | 0.662 | 1.06 | 1.01 |
| Sn1–O2 | 2.073 | 1 | 0.656 | 1.06 | 1.02 |
| Sn1–O11 | 2.073 | 1 | 0.656 | 1.06 | 1.02 |
| Sn7–O16 | 2.074 | 1 | 0.646 | 1.06 | 1.02 |
| Sn5–O14 | 2.075 | 1 | 0.643 | 1.06 | 1.02 |
| Sn2–O15 | 2.078 | 1 | 0.649 | 1.06 | 1.02 |
| Sn6–O15 | 2.078 | 1 | 0.648 | 1.06 | 1.02 |
| Sn7–O5 | 2.082 | 1 | 0.647 | 1.06 | 1.02 |
| Sn7–O8 | 2.083 | 1 | 0.646 | 1.06 | 1.02 |
| Sn5–O23 | 2.087 | 1 | 0.625 | 1.06 | 1.02 |
| Sn7–O18 | 2.121 | 1 | 0.591 | 1.08 | 1.04 |
| Sn7–O6 | 2.122 | 1 | 0.589 | 1.08 | 1.04 |
| Sn8–O22 | 2.132 | 1 | 0.548 | 1.09 | 1.04 |
| Sn4–O10 | 2.139 | 1 | 0.539 | 1.09 | 1.05 |
| Sn4–O24 | 2.178 | 1 | 0.503 | 1.11 | 1.07 |
| Sn8–O24 | 2.178 | 1 | 0.503 | 1.11 | 1.07 |
| Sn3–O20 | 2.416 | 1 | 0.297 | 1.21 | 1.21 |
| Co1–S1 | 2.205 | 1 | 0.624 | 0.99 | 1.21 |
| Co2–S1 | 2.205 | 1 | 0.624 | 0.99 | 1.21 |
| Co1–O8 | 1.886 | 1 | 0.717 | 0.92 | 0.96 |
| Co2–O5 | 1.886 | 1 | 0.717 | 0.92 | 0.96 |
| Co2–O19 | 1.971 | 1 | 0.562 | 0.97 | 1.01 |
| Co1–O7 | 1.972 | 1 | 0.560 | 0.97 | 1.01 |
| Co2–O20 | 2.119 | 1 | 0.399 | 1.02 | 1.10 |
| Co1–O20 | 2.124 | 1 | 0.395 | 1.02 | 1.10 |
| Sn7–S1 | 2.494 | 1 | 0.505 | 1.17 | 1.32 |

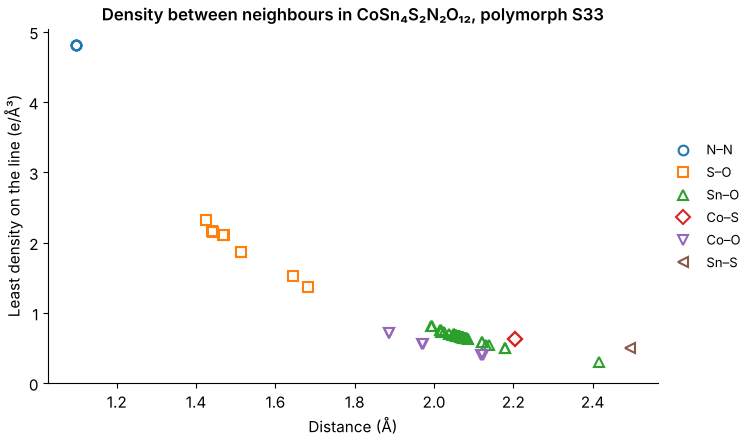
The least electron density on the straight line between each pair of neighbours, against their distance.

This is the density in e/Å³ along the densest contact of each pair of elements, against the share of the way from the first atom to the second.

| Share | N–N, 1.10 Å | S–O, 1.42 Å | Sn–O, 1.99 Å | Co–S, 2.20 Å | Co–O, 1.89 Å | Sn–S, 2.49 Å |
| --- | --- | --- | --- | --- | --- | --- |
| 0.15 | 23.8 | 54.9 | 34.6 | 23.4 | 29.4 | 24.9 |
| 0.20 | 9.47 | 21.1 | 22.6 | 11.3 | 17.9 | 12.7 |
| 0.25 | 6.05 | 8.03 | 12.8 | 4.76 | 8.99 | 5.13 |
| 0.30 | 5.25 | 3.72 | 6.2 | 2.06 | 4.22 | 2.08 |
| 0.35 | 5.03 | 2.53 | 2.96 | 1.05 | 2.04 | 0.992 |
| 0.40 | 4.92 | 2.32 | 1.54 | 0.701 | 1.12 | 0.621 |
| 0.45 | 4.84 | 2.4 | 0.982 | 0.624 | 0.777 | 0.514 |
| 0.50 | 4.82 | 2.58 | 0.815 | 0.67 | 0.722 | 0.515 |
| 0.55 | 4.84 | 2.84 | 0.857 | 0.79 | 0.841 | 0.583 |
| 0.60 | 4.92 | 3.21 | 1.06 | 0.959 | 1.13 | 0.709 |
| 0.65 | 5.04 | 3.71 | 1.45 | 1.16 | 1.62 | 0.885 |
| 0.70 | 5.25 | 4.37 | 2.07 | 1.36 | 2.38 | 1.09 |
| 0.75 | 6.05 | 5.15 | 3.04 | 1.63 | 3.51 | 1.32 |
| 0.80 | 9.45 | 6.18 | 4.4 | 2.9 | 5.04 | 1.86 |
| 0.85 | 23.8 | 9.7 | 6.12 | 11 | 6.96 | 6.06 |

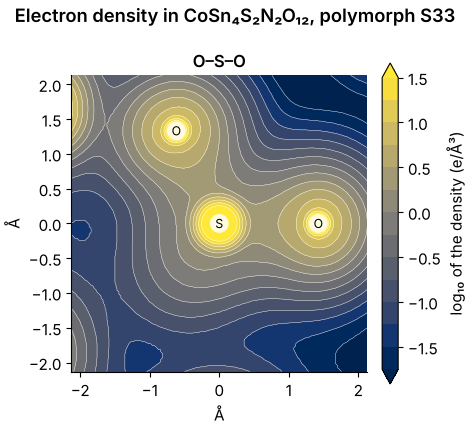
The density of all electrons in a plane through O–S–O, with contours a quarter of a decade apart. Atoms within 0.35 Å of a plane are labelled.

The electron localisation function, ELF, is near 1 where electrons pair, 0.5 in a uniform gas, and near 0 between closed shells. It was found from the smooth valence orbitals, as the mean of the two spins', on a grid of 28×40×126 points, so it is only qualitative near a nucleus, and means nothing inside the cores. These are its values along the same lines.

| Share | N–N | S–O | Sn–O | Co–S | Co–O | Sn–S |
| --- | --- | --- | --- | --- | --- | --- |
| 0.25 | 0.50 | 0.43 | 0.04 | 0.39 | 0.52 | 0.13 |
| 0.30 | 0.65 | 0.60 | 0.10 | 0.23 | 0.37 | 0.24 |
| 0.35 | 0.76 | 0.72 | 0.19 | 0.14 | 0.22 | 0.30 |
| 0.40 | 0.83 | 0.78 | 0.25 | 0.14 | 0.13 | 0.32 |
| 0.45 | 0.86 | 0.81 | 0.28 | 0.30 | 0.11 | 0.40 |
| 0.50 | 0.87 | 0.82 | 0.33 | 0.57 | 0.20 | 0.59 |
| 0.55 | 0.86 | 0.82 | 0.46 | 0.78 | 0.44 | 0.77 |
| 0.60 | 0.83 | 0.80 | 0.65 | 0.87 | 0.69 | 0.84 |
| 0.65 | 0.77 | 0.75 | 0.78 | 0.89 | 0.83 | 0.86 |
| 0.70 | 0.66 | 0.68 | 0.81 | 0.87 | 0.85 | 0.85 |
| 0.75 | 0.51 | 0.56 | 0.79 | 0.80 | 0.83 | 0.79 |

| Pair | Mean ELF where the density is least |
| --- | --- |
| N–N | 0.87 |
| S–O | 0.79 |
| Sn–O | 0.28 |
| Co–S | 0.30 |
| Co–O | 0.14 |
| Sn–S | 0.47 |

Its maxima above 0.6 that lie over 0.45 Å from every nucleus mark bonding pairs, lone pairs, or the closed outer shell of an anion or a cation. One this close to a heavy atom can lie inside its core. In a void with almost no density the function is unreliable. This is the highest beside each site.

| Nearest site | ELF | Fractional position | Distance (Å) | Next nearest | Its distance (Å) |
| --- | --- | --- | --- | --- | --- |
| S4 | 0.99 | 0.714 0.475 0.230 | 0.84 | O10 | 2.00 |
| S2 | 0.99 | 0.714 0.975 0.254 | 0.84 | O9 | 1.98 |
| N2 | 0.97 | 0.750 0.375 0.397 | 0.75 | N1 | 1.84 |
| N3 | 0.97 | 0.250 0.725 0.421 | 0.65 | N4 | 1.74 |
| N4 | 0.97 | 0.607 0.950 0.373 | 0.70 | N3 | 1.80 |
| N1 | 0.96 | 0.107 0.350 0.492 | 0.70 | N2 | 1.79 |
| S1 | 0.94 | 0.750 0.375 0.595 | 0.86 | O7 | 2.41 |
| O21 | 0.90 | 0.179 0.150 0.286 | 0.58 | S2 | 1.82 |
| O9 | 0.90 | 0.143 0.750 0.278 | 0.59 | S2 | 1.89 |
| O10 | 0.89 | 0.500 0.725 0.190 | 0.63 | S4 | 1.84 |
| O22 | 0.89 | 0.500 0.200 0.190 | 0.64 | S4 | 1.84 |
| O7 | 0.89 | 0.536 0.150 0.556 | 0.63 | S3 | 1.87 |
| O19 | 0.89 | 0.536 0.600 0.563 | 0.63 | S3 | 1.88 |
| O12 | 0.88 | 0.893 0.950 0.135 | 0.56 | Sn4 | 2.16 |
| O17 | 0.88 | 0.857 0.875 0.484 | 0.64 | S3 | 1.85 |
| O24 | 0.88 | 0.036 0.450 0.159 | 0.61 | S4 | 1.90 |
| O20 | 0.88 | 0.786 0.900 0.659 | 0.59 | Sn3 | 1.83 |
| O5 | 0.88 | 0.321 0.650 0.722 | 0.60 | Co2 | 2.04 |
| O8 | 0.88 | 0.321 0.150 0.722 | 0.60 | Co1 | 2.04 |
| O23 | 0.88 | 0.250 0.450 0.032 | 0.59 | Sn4 | 2.09 |
| O16 | 0.88 | 0.464 0.425 0.833 | 0.59 | Sn2 | 2.16 |
| O6 | 0.88 | 0.964 0.650 0.762 | 0.55 | Sn2 | 2.11 |
| O18 | 0.88 | 0.964 0.150 0.762 | 0.55 | Sn6 | 2.11 |
| O14 | 0.88 | 0.857 0.425 0.881 | 0.58 | Sn5 | 2.16 |
| O4 | 0.87 | 0.464 0.925 0.841 | 0.62 | Sn6 | 2.15 |
| O15 | 0.87 | 0.857 0.925 0.881 | 0.58 | Sn1 | 2.12 |
| O3 | 0.87 | 0.357 0.175 0.952 | 0.61 | Sn6 | 2.12 |
| O13 | 0.87 | 0.357 0.675 0.952 | 0.61 | Sn2 | 2.12 |
| O1 | 0.87 | 0.464 0.950 0.071 | 0.57 | Sn8 | 2.13 |
| O11 | 0.87 | 0.964 0.200 0.000 | 0.63 | Sn5 | 2.13 |
| O2 | 0.87 | 0.964 0.675 0.000 | 0.63 | Sn5 | 2.13 |
| S3 | 0.84 | 0.750 0.875 0.595 | 0.74 | O20 | 0.91 |

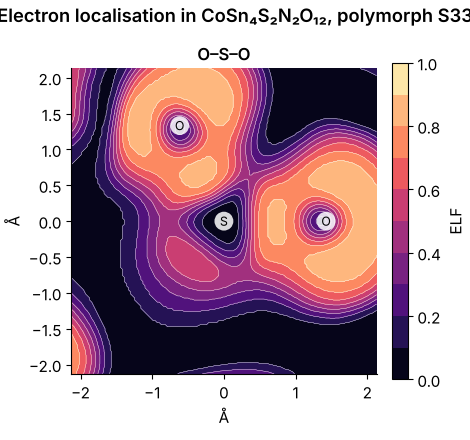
The electron localisation function of the valence electrons in a plane through O–S–O. Atoms within 0.35 Å of a plane are labelled, and values inside their cores mean nothing. Any specks or ragged edges where the density is low are numerical noise.

VASP averages an electron's electrostatic energy in the smooth density over a small sphere round each nucleus. Between atoms of one element, a lower energy tends to bind the core electrons more tightly. It isn't a core level, which also feels exchange and correlation, and the true shape of the atom's own shells inside its sphere. So calculated core levels can split by more or less. These are VASP's values in eV, with the atoms in order of atomic number.

```
 average (electrostatic) potential at core
       1-124.0042       2-123.9851       3-123.9748       4-123.9995       5-120.9323
       6-120.9688       7-120.9554       8-121.0398       9-120.7604      10-121.1705
      11-121.6817      12-120.7627      13-120.6337      14-121.6890      15-120.9823
      16-120.2136      17-120.9564      18-121.0511      19-121.0344      20-120.9207
      21-121.0752      22-121.1689      23-121.6798      24-122.3643      25-120.6449
      26-121.6895      27-121.0452      28-121.9231      29-140.2487      30-143.1737
      31-145.9523      32-144.7585      33 -92.8968      34 -92.8935      35 -82.8905
      36 -82.9929      37 -83.1275      38 -83.1051      39 -83.0042      40 -82.9923
      41 -83.0330      42 -83.0867
```

| Site | Energy at the core (eV) | Below the element's mean (eV) | Madelung potential of the Bader charges (V) | Of the nominal charges (V) |
| --- | --- | --- | --- | --- |
| Co1 | -92.897 | 0.00 | -12.45 | +17.16 |
| Co2 | -92.894 | 0.00 | -12.46 | +17.20 |
| Sn1 | -82.891 | -0.14 | -26.93 | -17.24 |
| Sn2 | -82.993 | -0.04 | -26.15 | -3.31 |
| Sn3 | -83.127 | +0.10 | -23.91 | +6.23 |
| Sn4 | -83.105 | +0.08 | -26.77 | -31.45 |
| Sn5 | -83.004 | -0.02 | -26.87 | -17.00 |
| Sn6 | -82.992 | -0.04 | -26.15 | -3.31 |
| Sn7 | -83.033 | 0.00 | -22.31 | +17.51 |
| Sn8 | -83.087 | +0.06 | -26.72 | -31.20 |
| S1 | -140.249 | -3.28 | +9.85 | -3.04 |
| S2 | -143.174 | -0.36 | -28.11 | -92.96 |
| S3 | -145.952 | +2.42 | -42.11 | -70.37 |
| S4 | -144.758 | +1.23 | -29.50 | -68.35 |
| N1 | -124.004 | +0.01 | -3.43 | -60.84 |
| N2 | -123.985 | -0.01 | -3.72 | -73.38 |
| N3 | -123.975 | -0.02 | -3.75 | -76.57 |
| N4 | -123.999 | +0.01 | -2.55 | -74.18 |
| O1 | -120.932 | -0.21 | +16.50 | +40.95 |
| O2 | -120.969 | -0.17 | +16.53 | +44.81 |
| O3 | -120.955 | -0.18 | +16.93 | +55.03 |
| O4 | -121.040 | -0.10 | +18.05 | +67.50 |
| O5 | -120.760 | -0.38 | +17.94 | +75.35 |
| O6 | -121.171 | +0.03 | +17.90 | +73.48 |
| O7 | -121.682 | +0.54 | +21.79 | +32.23 |
| O8 | -120.763 | -0.38 | +17.94 | +75.39 |
| O9 | -120.634 | -0.51 | +14.70 | -4.95 |
| O10 | -121.689 | +0.55 | +16.87 | +30.90 |
| O11 | -120.982 | -0.16 | +16.58 | +44.94 |
| O12 | -120.214 | -0.93 | +14.13 | +26.94 |
| O13 | -120.956 | -0.18 | +16.94 | +55.04 |
| O14 | -121.051 | -0.09 | +17.11 | +59.13 |
| O15 | -121.034 | -0.10 | +17.25 | +58.77 |
| O16 | -120.921 | -0.22 | +17.28 | +69.24 |
| O17 | -121.075 | -0.06 | +20.33 | -2.30 |
| O18 | -121.169 | +0.03 | +17.90 | +73.48 |
| O19 | -121.680 | +0.54 | +21.82 | +32.27 |
| O20 | -122.364 | +1.22 | +22.76 | +66.60 |
| O21 | -120.645 | -0.49 | +14.49 | -6.19 |
| O22 | -121.689 | +0.55 | +17.03 | +31.70 |
| O23 | -121.045 | -0.09 | +16.10 | +41.80 |
| O24 | -121.923 | +0.78 | +16.60 | +36.04 |

The Madelung potentials are Ewald sums over point charges at the other nuclei. A higher one binds electrons more tightly, but it leaves out the atom's own charge and the shapes of its neighbours, so it need not follow small shifts. Their energy, E = ½ Σ qV, is -16.75 eV per atom with the Bader charges and -35.24 with the nominal ones.

Maxima of the density away from the nuclei hold 0.002 electrons per atom, which are counted for no atom.

## Optical properties of CoSn4S2N2O12 in polymorph S33

It is one ordered structure, in space group P1.

#### Set-up

The cell has 42 atoms, and these vectors in Å, which fix the axes x, y and z and all fractional coordinates: a₁ = (4.6854, 0.0020, 0.0176); a₂ = (0.0024, 6.4169, -0.0172); a₃ = (-0.4024, -0.8332, 20.1524). The ground state is that of r²SCAN+rVV10 in VASP, at 600 eV on a 4×3×1 mesh, with 334 valence electrons. A Hubbard U − J of 2.4 eV on the d shell of Co is added, as calculated in VASP for this composition, chosen within the range tried to match HSE06's moment, and the structure is kept as it was relaxed, without a U and with the relaxation's own spins. The spins are in the lowest collinear order that was found for a cell of 42 atoms, with opposed sublattices.

```
       N       E                     dE             d eps       ncg     rms          rms(c)
DAV:   1     0.116468600918E+05    0.11647E+05   -0.69688E+04  9432   0.101E+04
DAV:   2     0.519461635701E+04   -0.64522E+04   -0.53559E+04  6264   0.241E+03
DAV:   3     0.145362574709E+04   -0.37410E+04   -0.34874E+04  7888   0.859E+02
DAV:   4     0.575394697026E+02   -0.13961E+04   -0.12909E+04 11320   0.745E+02
DAV:   5    -0.391698008214E+03   -0.44924E+03   -0.40740E+03 11432   0.596E+02
DAV:   6    -0.565817306349E+03   -0.17412E+03   -0.16314E+03 11632   0.395E+02    0.740E+01
DAV:   7    -0.485827469086E+03    0.79990E+02   -0.57974E+02 11648   0.342E+02    0.494E+01
DAV:   8    -0.485066160550E+03    0.76131E+00   -0.10079E+02 11256   0.181E+02    0.389E+01
DAV:   9    -0.484614964670E+03    0.45120E+00   -0.91454E+01 11632   0.192E+02    0.180E+01
DAV:  10    -0.485230711953E+03   -0.61575E+00   -0.22450E+01 11584   0.612E+01    0.220E+01
DAV:  11    -0.485508414841E+03   -0.27770E+00   -0.19998E+00 11392   0.195E+01    0.301E+01
DAV:  12    -0.484769527790E+03    0.73889E+00   -0.53664E+00 11440   0.417E+01    0.691E+00
DAV:  13    -0.484895150250E+03   -0.12562E+00   -0.12540E+00 11344   0.847E+00    0.558E+00
DAV:  14    -0.484904301008E+03   -0.91508E-02   -0.86258E-02 11584   0.279E+00    0.504E+00
DAV:  15    -0.484918105404E+03   -0.13804E-01   -0.29575E-02 11480   0.404E+00    0.348E+00
DAV:  16    -0.484928027170E+03   -0.99218E-02   -0.47307E-02 11528   0.596E+00    0.191E+00
DAV:  17    -0.484925076716E+03    0.29505E-02   -0.20227E-02 11544   0.278E+00    0.119E+00
DAV:  18    -0.484927234204E+03   -0.21575E-02   -0.58491E-03 11632   0.147E+00    0.817E-01
DAV:  19    -0.484927461595E+03   -0.22739E-03   -0.11712E-02 11512   0.357E+00    0.243E-01
DAV:  20    -0.484928836962E+03   -0.13754E-02   -0.10426E-02 11648   0.138E+00    0.381E-01
DAV:  21    -0.484929327209E+03   -0.49025E-03   -0.12694E-03 11648   0.704E-01    0.396E-01
DAV:  22    -0.484930809508E+03   -0.14823E-02   -0.21684E-03 11008   0.165E+00    0.303E-01
DAV:  23    -0.484931470400E+03   -0.66089E-03   -0.23558E-03 10264   0.155E+00    0.227E-01
DAV:  24    -0.484931774282E+03   -0.30388E-03   -0.11750E-03 11496   0.590E-01    0.928E-02
DAV:  25    -0.484931908131E+03   -0.13385E-03   -0.17867E-04  8224   0.215E-01    0.651E-02
DAV:  26    -0.484932202625E+03   -0.29449E-03   -0.42534E-04  6824   0.547E-01    0.577E-02
DAV:  27    -0.484932335307E+03   -0.13268E-03   -0.21281E-04  6432   0.324E-01    0.855E-02
DAV:  28    -0.484932422832E+03   -0.87525E-04   -0.18301E-04  6464   0.218E-01    0.101E-01
DAV:  29    -0.484932466763E+03   -0.43931E-04   -0.97481E-05  5440   0.299E-01    0.803E-02
DAV:  30    -0.484932487474E+03   -0.20711E-04   -0.14112E-04  5728   0.268E-01    0.604E-02
DAV:  31    -0.484932500408E+03   -0.12934E-04   -0.11988E-04  5624   0.120E-01    0.321E-02
DAV:  32    -0.484932503754E+03   -0.33467E-05   -0.61112E-05  5912   0.695E-02
   1 F= -.48493250E+03 E0= -.48493250E+03  d E =-.117551E-59  mag=    -0.0000
```

Its density was then held while many empty bands were found on other meshes. ε₂ is the sum of the squared dipoles of all the vertical transitions at each energy, broadened by Gaussians of 0.1 eV, since tetrahedra need too much memory in so large a cell. This treats electrons and holes as independent, so it has no excitons, no local fields and no transitions that need a phonon. These are the optical run's main settings.

```
ENCUT = 600
NBANDS = 345
ISMEAR = 0
SIGMA = 0.1
ISPIN = 2
LDAU = True
LDAUL = -1 -1 -1 2 -1
LDAUU = 0.0 0.0 0.0 2.4 0.0
METAGGA = R2SCAN
LUSE_VDW = True
BPARAM = 11.95
CPARAM = 0.0093
ICHARG = 11
LOPTICS = True
OMEGAMAX = 120
NEDOS = 12001
CSHIFT = 1e-06
```

#### Convergence

Both meshes are moved off Γ by half a step, along each axis that has more than one point. A point that lies right on a light band's edge gives that edge too much weight, and here the edge is at Γ.

On the 4×3×1 mesh VASP's real part begins with the static tensor:

```
  frequency dependent      REAL DIELECTRIC FUNCTION (independent particle, no local field effects) density-density
     E(ev)        X           Y           Z
    0.000000    3.367629    3.655544    3.370232
```

On the 5×4×1 mesh VASP's real part begins with the static tensor:

```
  frequency dependent      REAL DIELECTRIC FUNCTION (independent particle, no local field effects) density-density
     E(ev)        X           Y           Z
    0.000000    3.371673    3.657321    3.375339
```

| Mesh | Distinct points | Bands | Complete to (eV) | Least direct gap (eV) | ε₁(0) along x | Along y | Along z | Mean |
| --- | --- | --- | --- | --- | --- | --- | --- | --- |
| 4×3×1 | 6 | 352 | 25.61 | 1.998 | 3.367 | 3.655 | 3.370 | 3.464 |
| 5×4×1 | 10 | 352 | 25.53 | 1.839 | 3.371 | 3.657 | 3.375 | 3.468 |

A run is complete up to its top band's lowest level, measured from the valence top. VASP rounds the number of bands up to suit its processors, so two meshes can have unlike numbers. The finer mesh is the one used from here on. As a check, the static limit was also summed directly from the dipoles at the mesh's points, as ε = 1 + (8π e²/V) Σ w r²/ΔE, where r² is the squared dipole as a mean over x, y and z, with e² = 14.400 eV Å, V = 605.87 Å³ and w each point's weight with its spins. That gives 3.468, against 3.468 from VASP. Up to 23 eV, where both runs are complete, this sum is 3.365 on the coarser mesh and 3.369 on the finer. The table shows how this sum and the oscillator strengths build up with the transitions' energy.

| Up to (eV) | ε₁(0) so far | Electrons' worth of strength |
| --- | --- | --- |
| 2 | 1.020 | 0.03 |
| 3 | 1.078 | 0.21 |
| 4 | 1.215 | 0.97 |
| 5 | 1.392 | 2.54 |
| 6 | 1.600 | 5.29 |
| 7 | 1.789 | 8.82 |
| 8 | 1.978 | 13.48 |
| 9 | 2.185 | 20.11 |
| 10 | 2.394 | 28.42 |
| 12 | 2.726 | 45.50 |
| 14 | 2.933 | 60.85 |
| 16 | 3.108 | 78.02 |
| 18 | 3.229 | 93.34 |
| 20 | 3.305 | 105.22 |
| 22 | 3.351 | 114.17 |
| 24 | 3.384 | 121.74 |
| 26 | 3.408 | 128.34 |
| 28 | 3.424 | 133.33 |
| 30 | 3.434 | 137.18 |
| all | 3.468 | 160.06 |

A complete set of bands would give about the cell's 334 electrons, so 174 are missing, all in transitions above 25.53 eV. One electron's strength at the energy ΔE adds (4π e² ħ²/mV)/ΔE² = 2.28 eV²/ΔE² to the static permittivity. So the permittivity here is too low, by at most 174 × 2.28/25.53² = 0.61, and by less as far as those transitions lie higher.

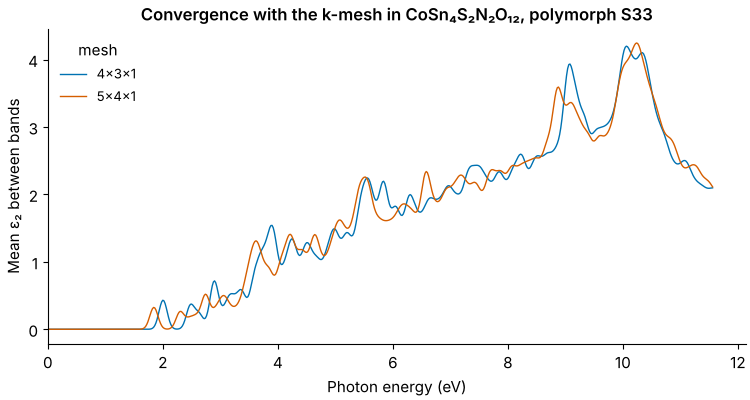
The mean ε₂ of transitions between bands on each k-mesh, as calculated, with no shift and no further smoothing.

#### The gap

The band edges were sought on the finer mesh and in a further run at the held density, at Γ and at the points where the band edges lay without a U. These are VASP's levels in eV round the gap, where the edges and the least direct gap lie.

```
 spin component 1
 k-point     2 :       0.4000    0.5000    0.0000
  band No.  band energies     occupation
    166       2.2655      1.00000
    167       2.8435      1.00000
    168       5.7254      0.00000
    169       5.9836      0.00000
 spin component 2
 k-point     3 :       0.0000    0.0000    0.0000
  band No.  band energies     occupation
    166       1.9416      1.00000
    167       2.4070      1.00000
    168       3.9776      0.00000
    169       5.1497      0.00000
 spin component 1
 k-point     3 :       0.0000    0.0000    0.0000
  band No.  band energies     occupation
    166       1.9415      1.00000
    167       2.4094      1.00000
    168       3.9778      0.00000
    169       5.1505      0.00000
```

So r²SCAN+rVV10+U has the valence top at (0.4, 0.5, 0), spin 1 and the conduction bottom at Γ, spin 2, and its gap is 3.9776 − 2.8435 = 1.134 eV. The least direct gap is 1.568 eV, at Γ, spin 1.

A semilocal functional tends to make gaps too narrow, so the levels were calculated again in the hybrid HSE06, with no U. A gap needs fewer k-points than a spectrum does. It was run at 500 eV on a 3×2×1 mesh, with the points where the band edges lay without a U added at no weight where the mesh lacks them. r²SCAN+U was run first with the same settings and no rVV10, to give the starting orbitals and a gap to compare with.

```
 spin component 1
 k-point     1 :       0.0000    0.0000    0.0000
  band No.  band energies     occupation
    166       1.9531      1.00000
    167       2.4200      1.00000
    168       4.0128      0.00000
    169       5.1812      0.00000
 k-point     2 :       0.3333    0.0000    0.0000
  band No.  band energies     occupation
    166       2.1762      1.00000
    167       2.5199      1.00000
    168       5.1977      0.00000
    169       5.6645      0.00000
 k-point     3 :       0.0000    0.5000    0.0000
  band No.  band energies     occupation
    166       2.0256      1.00000
    167       2.5635      1.00000
    168       5.6712      0.00000
    169       5.8149      0.00000
 k-point     4 :       0.3333    0.5000    0.0000
  band No.  band energies     occupation
    166       2.2056      1.00000
    167       2.8094      1.00000
    168       5.7363      0.00000
    169       5.9657      0.00000
 k-point     5 :       0.4000    0.5000    0.0000
  band No.  band energies     occupation
    166       2.2718      1.00000
    167       2.8508      1.00000
    168       5.7403      0.00000
    169       6.0082      0.00000
 spin component 2
 k-point     1 :       0.0000    0.0000    0.0000
  band No.  band energies     occupation
    166       1.9532      1.00000
    167       2.4182      1.00000
    168       4.0124      0.00000
    169       5.1799      0.00000
 k-point     2 :       0.3333    0.0000    0.0000
  band No.  band energies     occupation
    166       2.1762      1.00000
    167       2.5156      1.00000
    168       5.1945      0.00000
    169       5.6640      0.00000
 k-point     3 :       0.0000    0.5000    0.0000
  band No.  band energies     occupation
    166       2.0257      1.00000
    167       2.5608      1.00000
    168       5.6679      0.00000
    169       5.8095      0.00000
 k-point     4 :       0.3333    0.5000    0.0000
  band No.  band energies     occupation
    166       2.2068      1.00000
    167       2.8034      1.00000
    168       5.7340      0.00000
    169       5.9599      0.00000
 k-point     5 :       0.4000    0.5000    0.0000
  band No.  band energies     occupation
    166       2.2733      1.00000
    167       2.8441      1.00000
    168       5.7387      0.00000
    169       6.0022      0.00000
```

Its gap is 4.0124 − 2.8508 = 1.162 eV, and its least direct gap among these few points 1.593 eV. The hybrid then took these settings and cycles.

```
ENCUT = 500
NBANDS = 176
ISPIN = 2
GGA = PE
LHFCALC = True
HFSCREEN = 0.20787
PRECFOCK = Fast
```

```
       N       E                     dE             d eps       ncg     rms          rms(c)
DAV:   1    -0.339918453710E+03   -0.33992E+03   -0.54311E+00  6016   0.237E+01    0.160E+00
DAV:   2    -0.339999066876E+03   -0.80613E-01   -0.60911E-01  6608   0.738E+00    0.108E+00
DAV:   3    -0.340005104432E+03   -0.60376E-02   -0.67124E-02  6432   0.287E+00    0.829E-01
DAV:   4    -0.340007117423E+03   -0.20130E-02   -0.16299E-02  5504   0.101E+00    0.602E-01
DAV:   5    -0.340007743947E+03   -0.62652E-03   -0.21749E-03  2560   0.571E-01    0.452E-01
DAV:   6    -0.340007967768E+03   -0.22382E-03   -0.10363E-03  2272   0.545E-01    0.341E-01
DAV:   7    -0.340008116072E+03   -0.14830E-03   -0.84772E-04  2240   0.437E-01
   1 F= -.34000812E+03 E0= -.34000812E+03  d E =-.139496E-18  mag=    -0.0000
```

These are its levels at every point that was run.

```
 spin component 1
 k-point     1 :       0.0000    0.0000    0.0000
  band No.  band energies     occupation
    166       1.1829      1.00000
    167       1.8276      1.00000
    168       4.1702      0.00000
    169       5.4222      0.00000
 k-point     2 :       0.3333    0.0000    0.0000
  band No.  band energies     occupation
    166       1.4203      1.00000
    167       1.8829      1.00000
    168       5.4378      0.00000
    169       5.9941      0.00000
 k-point     3 :       0.0000    0.5000    0.0000
  band No.  band energies     occupation
    166       1.2540      1.00000
    167       1.9715      1.00000
    168       6.0152      0.00000
    169       6.1475      0.00000
 k-point     4 :       0.3333    0.5000    0.0000
  band No.  band energies     occupation
    166       1.5648      1.00000
    167       2.1794      1.00000
    168       6.1223      0.00000
    169       6.3490      0.00000
 k-point     5 :       0.4000    0.5000    0.0000
  band No.  band energies     occupation
    166       1.6365      1.00000
    167       2.2160      1.00000
    168       6.1299      0.00000
    169       6.4055      0.00000
 spin component 2
 k-point     1 :       0.0000    0.0000    0.0000
  band No.  band energies     occupation
    166       1.1830      1.00000
    167       1.8261      1.00000
    168       4.1699      0.00000
    169       5.4213      0.00000
 k-point     2 :       0.3333    0.0000    0.0000
  band No.  band energies     occupation
    166       1.4211      1.00000
    167       1.8787      1.00000
    168       5.4352      0.00000
    169       5.9917      0.00000
 k-point     3 :       0.0000    0.5000    0.0000
  band No.  band energies     occupation
    166       1.2540      1.00000
    167       1.9683      1.00000
    168       6.0120      0.00000
    169       6.1449      0.00000
 k-point     4 :       0.3333    0.5000    0.0000
  band No.  band energies     occupation
    166       1.5663      1.00000
    167       2.1731      1.00000
    168       6.1190      0.00000
    169       6.3451      0.00000
 k-point     5 :       0.4000    0.5000    0.0000
  band No.  band energies     occupation
    166       1.6383      1.00000
    167       2.2091      1.00000
    168       6.1272      0.00000
    169       6.4021      0.00000
```

The valence top lies at (0.4, 0.5, 0) in spin 1 and the conduction bottom at Γ in spin 2, so the gap is 4.1699 − 2.2160 = 1.954 eV. Among these points the least direct gap is 2.343 eV, at Γ. At the same settings the hybrid thus changes the gap by +0.792 eV. Those settings, with no rVV10, a lower cutoff and fewer points, take the gap from r²SCAN+rVV10+U's 1.134 to 1.162 eV, which no error bar here covers. Against the gap of the spectrum's own bands, HSE06's lies 1.9539 − 1.1341 = 0.8198 eV higher. Moving all their empty levels up by that puts their least direct gap at 1.568 + 0.820 = 2.39 eV.

These are the gaps within each spin, from the levels of those two runs.

| Spin | r²SCAN+U (eV) | HSE06 (eV) | Change |
| --- | --- | --- | --- |
| 1 | 1.162 | 1.954 | +0.792 |
| 2 | 1.169 | 1.961 | +0.792 |

For an error bar both were run again on a 2×2×1 mesh. First r²SCAN+U, then HSE06:

```
 spin component 1
 k-point     4 :       0.5000    0.5000    0.0000
  band No.  band energies     occupation
    166       2.3101      1.00000
    167       2.8747      1.00000
    168       5.7391      0.00000
    169       6.0389      0.00000
 spin component 2
 k-point     1 :       0.0000    0.0000    0.0000
  band No.  band energies     occupation
    166       1.9445      1.00000
    167       2.4180      1.00000
    168       4.0181      0.00000
    169       5.1830      0.00000
```

```
 spin component 1
 k-point     4 :       0.5000    0.5000    0.0000
  band No.  band energies     occupation
    166       1.6747      1.00000
    167       2.2378      1.00000
    168       6.1319      0.00000
    169       6.4571      0.00000
 spin component 2
 k-point     1 :       0.0000    0.0000    0.0000
  band No.  band energies     occupation
    166       1.1742      1.00000
    167       1.8207      1.00000
    168       4.1827      0.00000
    169       5.4290      0.00000
```

Here the gaps are 4.0181 − 2.8747 = 1.143 eV and 4.1827 − 2.2378 = 1.945 eV, so the hybrid's change is +0.802 eV. HSE06's gaps on the two meshes differ by |1.9539 − 1.9449| = 0.0090 eV.

Spin–orbit coupling was left out, since without a U no p, d or f shell of arsenic or a heavier element makes up 5% of either band edge.

#### Which transitions are allowed

A transition's oscillator strength along an axis is f = ΔE |r|² / (ħ²/2m), with r the dipole between its two states, read from VASP's file WAVEDER. It is added up over degenerate levels, for one spin. ħ²/2m is 3.810 eV Å². Here and below, physical constants are CODATA's. V1 is the highest filled band and C1 the lowest empty one. Here a transition counts as allowed if f reaches 0.05 along some axis, as forbidden if it stays under 0.001, and as weak in between. These are the lowest at the points of the further run, among those from at most the 11 highest filled bands to at most the 7 lowest empty ones, with r²SCAN+rVV10+U's own energies.

At (0.1, 0.125, 0):

| ΔE (eV) | Spin | From | To | r² along x, y, z (Å²) | f along x | f along y | f along z | Kind |
| --- | --- | --- | --- | --- | --- | --- | --- | --- |
| 1.839 | 1 | V1 (Co d 56%, S p 21% and O p 13%) | C1 (Sn s 38%, O p 25% and O s 24%) | 0.1141, 0.1150, 0.2712 | 0.0551 | 0.0555 | 0.1309 | allowed |
| 1.850 | 2 | V1 (Co d 57%, S p 20% and O p 14%) | C1 (Sn s 38%, O p 25% and O s 24%) | 0.0495, 0.0861, 0.2886 | 0.0241 | 0.0418 | 0.1401 | allowed |
| 2.304 | 1 | V2 (O p 80%) | C1 (Sn s 38%, O p 25% and O s 24%) | 0.0398, 0.0357, 0.2863 | 0.0241 | 0.0216 | 0.1731 | allowed |
| 2.306 | 2 | V2 (O p 80%) | C1 (Sn s 38%, O p 25% and O s 24%) | 0.0409, 0.0343, 0.2828 | 0.0247 | 0.0208 | 0.1711 | allowed |
| 2.452 | 2 | V3 (Co d 68% and O p 17%) | C1 (Sn s 38%, O p 25% and O s 24%) | 0.0421, 0.0177, 0.1112 | 0.0271 | 0.0114 | 0.0716 | allowed |
| 2.468 | 1 | V3 (Co d 70% and O p 15%) | C1 (Sn s 38%, O p 25% and O s 24%) | 0.0649, 0.0310, 0.1045 | 0.0420 | 0.0201 | 0.0677 | allowed |
| 2.603 | 1 | V4 (Co d 63% and O p 29%) | C1 (Sn s 38%, O p 25% and O s 24%) | 0.0312, 0.0080, 0.0313 | 0.0213 | 0.0054 | 0.0214 | weak |
| 2.620 | 2 | V4 (Co d 63% and O p 28%) | C1 (Sn s 38%, O p 25% and O s 24%) | 0.0557, 0.0050, 0.0448 | 0.0383 | 0.0034 | 0.0308 | weak |
| 2.737 | 1 | V5 (O p 76%) | C1 (Sn s 38%, O p 25% and O s 24%) | 0.0969, 0.0671, 0.3673 | 0.0696 | 0.0482 | 0.2638 | allowed |
| 2.742 | 2 | V5 (O p 78%) | C1 (Sn s 38%, O p 25% and O s 24%) | 0.0826, 0.0641, 0.3195 | 0.0594 | 0.0461 | 0.2299 | allowed |
| 2.854 | 1 | V6 (O p 47% and Co d 36%) | C1 (Sn s 38%, O p 25% and O s 24%) | 0.0246, 0.0370, 0.0757 | 0.0185 | 0.0277 | 0.0567 | allowed |
| 2.855 | 1 | V1 (Co d 56%, S p 21% and O p 13%) | C2 (O p 33%, Sn s 30% and O s 16%) | 0.0390, 0.0488, 0.0011 | 0.0293 | 0.0365 | 0.0008 | weak |

At (0.4, 0.5, 0):

| ΔE (eV) | Spin | From | To | r² along x, y, z (Å²) | f along x | f along y | f along z | Kind |
| --- | --- | --- | --- | --- | --- | --- | --- | --- |
| 2.882 | 1 | V1 (Co d 56%, O p 26% and S p 13%) | C1 (Co d 85%) | 0.0339, 0.0070, 0.0002 | 0.0257 | 0.0053 | 0.0001 | weak |
| 2.888 | 2 | V1 (Co d 56%, O p 26% and S p 13%) | C1 (Co d 85%) | 0.0338, 0.0074, 0.0002 | 0.0256 | 0.0056 | 0.0002 | weak |
| 3.140 | 1 | V1 (Co d 56%, O p 26% and S p 13%) | C2 (Co d 73% and O p 12%) | 0.0174, 0.0253, 0.0089 | 0.0143 | 0.0209 | 0.0073 | weak |
| 3.144 | 2 | V1 (Co d 56%, O p 26% and S p 13%) | C2 (Co d 74% and O p 12%) | 0.0182, 0.0252, 0.0089 | 0.0150 | 0.0208 | 0.0073 | weak |
| 3.226 | 1 | V1 (Co d 56%, O p 26% and S p 13%) | C3 (O p 45%, Sn s 22% and S p 18%) | 0.0000, 0.0000, 0.0000 | 0.0000 | 0.0000 | 0.0000 | forbidden |
| 3.233 | 2 | V1 (Co d 56%, O p 26% and S p 13%) | C3 (O p 45%, Sn s 22% and S p 18%) | 0.0000, 0.0000, 0.0000 | 0.0000 | 0.0000 | 0.0000 | forbidden |
| 3.361 | 1 | V1 (Co d 56%, O p 26% and S p 13%) | C4 (Co d 79%) | 0.0390, 0.0587, 0.0023 | 0.0344 | 0.0517 | 0.0021 | allowed |
| 3.364 | 2 | V1 (Co d 56%, O p 26% and S p 13%) | C4 (Co d 80%) | 0.0377, 0.0582, 0.0023 | 0.0333 | 0.0513 | 0.0021 | allowed |
| 3.458 | 2 | V2 (Co d 55%, O p 26% and S p 11%) | C1 (Co d 85%) | 0.0116, 0.0093, 0.0017 | 0.0105 | 0.0084 | 0.0015 | weak |
| 3.460 | 1 | V2 (Co d 56%, O p 26% and S p 11%) | C1 (Co d 85%) | 0.0106, 0.0101, 0.0018 | 0.0096 | 0.0092 | 0.0017 | weak |
| 3.545 | 2 | V3 (O p 82%) | C1 (Co d 85%) | 0.0000, 0.0000, 0.0000 | 0.0000 | 0.0000 | 0.0000 | forbidden |
| 3.546 | 1 | V3 (O p 82%) | C1 (Co d 85%) | 0.0000, 0.0000, 0.0000 | 0.0000 | 0.0000 | 0.0000 | forbidden |

At Γ:

| ΔE (eV) | Spin | From | To | r² along x, y, z (Å²) | f along x | f along y | f along z | Kind |
| --- | --- | --- | --- | --- | --- | --- | --- | --- |
| 1.568 | 1 | V1 (Co d 55%, S p 22% and O p 12%) | C1 (Sn s 40%, O s 26% and O p 21%) | 0.1077, 0.1695, 0.4372 | 0.0443 | 0.0698 | 0.1800 | allowed |
| 1.571 | 2 | V1 (Co d 55%, S p 22% and O p 12%) | C1 (Sn s 40%, O s 26% and O p 21%) | 0.1071, 0.1731, 0.4280 | 0.0442 | 0.0713 | 0.1764 | allowed |
| 2.036 | 1 | V2 (O p 79%) | C1 (Sn s 40%, O s 26% and O p 21%) | 0.0049, 0.0010, 0.4415 | 0.0026 | 0.0005 | 0.2360 | allowed |
| 2.036 | 2 | V2 (O p 79%) | C1 (Sn s 40%, O s 26% and O p 21%) | 0.0047, 0.0006, 0.4425 | 0.0025 | 0.0003 | 0.2364 | allowed |
| 2.178 | 2 | V3 (Co d 70% and O p 16%) | C1 (Sn s 40%, O s 26% and O p 21%) | 0.0232, 0.0075, 0.1062 | 0.0133 | 0.0043 | 0.0607 | allowed |
| 2.181 | 1 | V3 (Co d 71% and O p 16%) | C1 (Sn s 40%, O s 26% and O p 21%) | 0.0222, 0.0067, 0.1087 | 0.0127 | 0.0038 | 0.0622 | allowed |
| 2.260 | 1 | V4 (Co d 66% and O p 26%) | C1 (Sn s 40%, O s 26% and O p 21%) | 0.0834, 0.0001, 0.0397 | 0.0495 | 0.0000 | 0.0235 | weak |
| 2.261 | 2 | V4 (Co d 66% and O p 26%) | C1 (Sn s 40%, O s 26% and O p 21%) | 0.0828, 0.0001, 0.0414 | 0.0491 | 0.0001 | 0.0246 | weak |
| 2.464 | 2 | V5 (O p 77%) | C1 (Sn s 40%, O s 26% and O p 21%) | 0.0000, 0.0090, 0.6689 | 0.0000 | 0.0058 | 0.4326 | allowed |
| 2.465 | 1 | V5 (O p 77%) | C1 (Sn s 40%, O s 26% and O p 21%) | 0.0000, 0.0075, 0.6593 | 0.0000 | 0.0048 | 0.4265 | allowed |
| 2.619 | 2 | V6 (Co d 47%, O p 34% and S p 11%) | C1 (Sn s 40%, O s 26% and O p 21%) | 0.0013, 0.0748, 0.0602 | 0.0009 | 0.0514 | 0.0414 | allowed |
| 2.626 | 1 | V6 (Co d 46%, O p 35% and S p 11%) | C1 (Sn s 40%, O s 26% and O p 21%) | 0.0012, 0.0758, 0.0693 | 0.0008 | 0.0522 | 0.0478 | allowed |

The lowest transition, at Γ, goes from Co d 55%, S p 22% and O p 12% to Sn s 40%, O s 26% and O p 21%. It is allowed, with f = 0.180 along z.

#### The spectrum

These are rows of VASP's imaginary part, every 0.1 eV and then every 0.5, on the 5×4×1 mesh, from just under the gap, before any shift.

```
  frequency dependent IMAGINARY DIELECTRIC FUNCTION (independent particle, no local field effects) density-density
     E(ev)      X         Y         Z
    1.300000    0.000000    0.000000    0.000000
    1.400000    0.000000    0.000000    0.000000
    1.500000    0.000001    0.000002    0.000004
    1.600000    0.000497    0.000582    0.001558
    1.700000    0.022930    0.027346    0.074372
    1.800000    0.144548    0.175879    0.485875
    1.900000    0.124567    0.154818    0.434563
    2.000000    0.014690    0.018664    0.053270
    2.100000    0.001562    0.001500    0.010273
    2.200000    0.028907    0.025926    0.203988
    2.300000    0.093291    0.080081    0.618932
    2.400000    0.115936    0.069171    0.408335
    2.500000    0.179446    0.091868    0.329090
    2.600000    0.228429    0.120989    0.390822
    2.700000    0.288980    0.246943    0.851070
    2.800000    0.275484    0.302488    0.719496
    2.900000    0.296308    0.302764    0.393259
    3.000000    0.494146    0.274342    0.610090
    3.100000    0.576429    0.350742    0.500648
    3.200000    0.359933    0.397557    0.291939
    3.300000    0.364287    0.317427    0.457805
    3.400000    0.862190    0.332810    0.707396
    3.500000    1.490479    0.504968    1.042982
    3.600000    1.931378    0.836259    1.100919
    3.700000    1.734254    0.888521    0.893134
    3.800000    1.082725    0.699348    1.152896
    3.900000    0.738683    0.646543    1.123136
    4.000000    0.905332    0.819706    0.958506
    4.100000    1.196053    1.135376    1.211961
    4.200000    1.282705    1.544890    1.403119
    4.300000    1.109850    1.494018    1.129158
    4.400000    1.274896    1.217219    1.040278
    4.500000    1.401926    1.027920    0.975636
    4.600000    1.720888    1.067356    1.226568
    4.700000    1.391993    1.168302    1.387718
    4.800000    0.901307    1.158710    1.243990
    4.900000    1.038660    1.351550    1.309779
    5.000000    1.466728    1.486276    1.588213
    5.100000    1.423657    1.600511    1.837264
    5.200000    1.094726    1.681145    1.731884
    5.300000    1.097843    2.209109    1.658118
    5.400000    1.271042    3.538817    1.462799
    5.500000    1.237731    4.067765    1.414473
    5.600000    1.268585    3.547162    1.457887
    5.700000    1.494193    2.456507    1.300830
    5.800000    1.475907    2.043098    1.382418
    5.900000    1.471209    1.802517    1.539496
    6.000000    1.515793    1.744629    1.713537
    6.100000    1.681958    1.761326    1.932904
    6.200000    1.963864    1.715235    1.892811
    6.300000    1.866202    1.744245    1.822580
    6.400000    1.715840    1.823587    1.643092
    6.500000    2.187551    2.238133    1.692423
    6.600000    2.648474    2.386050    1.938355
    6.700000    2.158959    1.916005    1.907880
    6.800000    1.937041    1.900762    1.883087
    6.900000    1.877544    2.363241    1.922888
    7.000000    1.718347    2.655867    1.956020
    7.100000    1.914852    2.635551    2.082377
    7.200000    2.009477    2.547583    2.287449
    7.300000    1.711918    2.544186    2.287381
    7.400000    1.839016    2.525136    2.187270
    7.500000    1.902041    2.404447    1.966916
    7.600000    1.804441    2.483800    2.074895
    7.700000    2.073367    2.791921    2.194221
    7.800000    1.954348    3.084771    2.032729
    7.900000    1.848208    3.281400    1.876931
    8.000000    1.997243    3.073143    1.924709
    8.100000    2.158432    3.189461    1.962144
    8.200000    2.095600    3.370645    1.847203
    8.300000    2.135167    3.384399    1.938213
    8.400000    2.151898    3.323153    2.079306
    8.500000    2.152855    3.354371    2.120485
    8.600000    2.443895    3.227845    2.133417
    8.700000    2.843358    3.642203    2.091143
    8.800000    2.865671    5.005615    2.107540
    8.900000    2.736364    5.839553    2.102843
    9.000000    2.832947    4.990292    2.114849
    9.100000    2.808588    5.133394    2.137018
    9.200000    2.637301    4.884039    2.176443
    9.300000    2.524664    4.481221    2.098385
    9.400000    2.442619    4.183385    2.075178
    9.500000    2.456561    3.700152    2.221123
    9.600000    2.415800    3.750949    2.457825
    9.700000    2.585127    3.630214    2.425459
    9.800000    2.957906    3.586950    2.640133
    9.900000    3.339559    3.995529    3.152249
   10.000000    3.744396    4.446768    3.451702
   10.100000    3.994271    4.540211    3.472131
   10.200000    4.539175    4.495706    3.595851
   10.300000    4.485647    4.230813    3.751008
   10.400000    3.803507    3.942894    3.698302
   10.500000    3.482955    3.582599    3.498820
   10.600000    3.272199    3.406887    3.067118
   10.700000    2.980328    3.246221    2.676127
   10.800000    2.823420    3.046205    2.684515
   10.900000    2.492584    3.014975    2.645191
   11.000000    2.214021    2.867128    2.352731
   11.100000    2.179302    2.697146    2.312185
   11.200000    2.245008    2.720476    2.349289
   11.300000    2.261162    2.616579    2.314305
   11.400000    2.111313    2.564025    2.116157
   11.500000    2.061471    2.569846    1.904254
   12.000000    1.950381    1.894290    1.876954
   12.500000    2.223490    2.136477    2.495233
   13.000000    2.094482    2.020476    1.971154
   13.500000    2.104374    1.897948    1.861669
   14.000000    2.357416    2.039154    2.086043
   14.500000    2.229844    1.813156    2.063407
   15.000000    2.213215    1.776528    1.983732
   15.500000    2.282137    1.867977    1.860723
   16.000000    2.041132    1.729871    1.881979
   16.500000    1.643719    1.586068    1.890886
   17.000000    1.530238    1.505229    1.629794
   17.500000    1.495155    1.604756    1.516404
   18.000000    1.309311    1.441238    1.407683
   18.500000    1.316142    1.182056    1.298188
   19.000000    1.137630    1.042266    1.169625
   19.500000    0.995366    0.908114    1.085101
   20.000000    0.890129    0.855563    0.962343
   20.500000    0.810965    0.724412    0.878855
   21.000000    0.774537    0.668871    0.840805
   21.500000    0.690439    0.616788    0.751443
   22.000000    0.710147    0.560469    0.762322
   22.500000    0.613496    0.514889    0.690105
   23.000000    0.579892    0.487910    0.668066
   23.500000    0.542853    0.477900    0.660794
   24.000000    0.540207    0.461882    0.588652
```

Every transition under 30 eV was moved up by the 0.820 eV that brings the gap to HSE06's, with its dipole kept, and ε₁ was found again. That takes the mean static permittivity from 3.47 to 3.23, with principal values from 3.13 to 3.42.

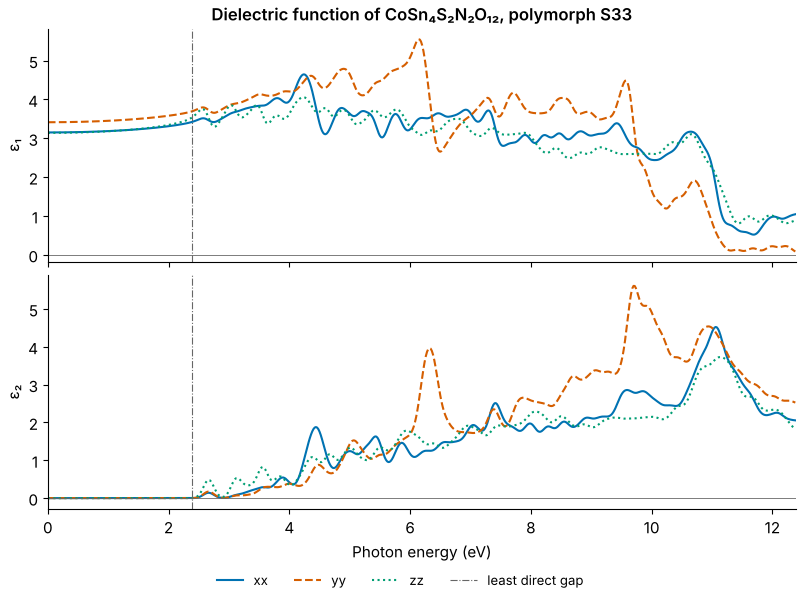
The real (top) and imaginary (bottom) diagonal parts of the dielectric tensor from independent transitions in r²SCAN+rVV10+U, moved up by 0.82 eV to HSE06's gap, smoothed by 0.05 eV.

The table gives the tensor that results, in the axes above, each value as a mean over 0.02 eV. The complex index is n + ik = √ε, the absorption coefficient is α = 4πk/λ, and the reflectance face on is |(√ε − 1)/(√ε + 1)|². In the table n, k and α are those of the mean of the tensor's diagonal, and R is the mean over its three principal polarisations.

| Energy (eV) | ε₁ xx | ε₁ yy | ε₁ zz | ε₁ xy | ε₁ xz | ε₁ yz | ε₂ xx | ε₂ yy | ε₂ zz | ε₂ xy | ε₂ xz | ε₂ yz | n | k | α (1/µm) | R (%) |
| --- | --- | --- | --- | --- | --- | --- | --- | --- | --- | --- | --- | --- | --- | --- | --- | --- |
| 0.0 | 3.15 | 3.41 | 3.14 | 0.03 | -0.02 | -0.01 | 0.00 | 0.00 | 0.00 | 0.00 | 0.00 | 0.00 | 1.799 | 0.000 | 0.00 | 8.1 |
| 0.5 | 3.16 | 3.42 | 3.15 | 0.03 | -0.02 | -0.01 | 0.00 | 0.00 | 0.00 | 0.00 | 0.00 | 0.00 | 1.801 | 0.000 | 0.00 | 8.2 |
| 1.0 | 3.19 | 3.45 | 3.18 | 0.03 | -0.02 | -0.01 | 0.00 | 0.00 | 0.00 | 0.00 | 0.00 | 0.00 | 1.809 | 0.000 | 0.00 | 8.3 |
| 1.4 | 3.22 | 3.49 | 3.22 | 0.03 | -0.02 | -0.01 | 0.00 | 0.00 | 0.00 | 0.00 | 0.00 | 0.00 | 1.820 | 0.000 | 0.00 | 8.4 |
| 1.5 | 3.23 | 3.50 | 3.24 | 0.03 | -0.02 | -0.01 | 0.00 | 0.00 | 0.00 | 0.00 | 0.00 | 0.00 | 1.823 | 0.000 | 0.00 | 8.5 |
| 1.6 | 3.25 | 3.51 | 3.26 | 0.03 | -0.02 | -0.01 | 0.00 | 0.00 | 0.00 | 0.00 | 0.00 | 0.00 | 1.827 | 0.000 | 0.00 | 8.6 |
| 1.7 | 3.26 | 3.53 | 3.27 | 0.03 | -0.02 | -0.01 | 0.00 | 0.00 | 0.00 | 0.00 | 0.00 | 0.00 | 1.831 | 0.000 | 0.00 | 8.6 |
| 1.8 | 3.28 | 3.54 | 3.29 | 0.03 | -0.02 | -0.01 | 0.00 | 0.00 | 0.00 | 0.00 | 0.00 | 0.00 | 1.836 | 0.000 | 0.00 | 8.7 |
| 1.9 | 3.29 | 3.56 | 3.32 | 0.03 | -0.01 | -0.01 | 0.00 | 0.00 | 0.00 | 0.00 | 0.00 | 0.00 | 1.841 | 0.000 | 0.00 | 8.8 |
| 2.0 | 3.31 | 3.58 | 3.34 | 0.03 | -0.01 | -0.01 | 0.00 | 0.00 | 0.00 | 0.00 | 0.00 | 0.00 | 1.847 | 0.000 | 0.00 | 8.8 |
| 2.1 | 3.33 | 3.60 | 3.38 | 0.03 | -0.01 | -0.01 | 0.00 | 0.00 | 0.00 | 0.00 | 0.00 | 0.00 | 1.854 | 0.000 | 0.00 | 8.9 |
| 2.2 | 3.36 | 3.63 | 3.41 | 0.03 | 0.00 | -0.01 | 0.00 | 0.00 | 0.00 | 0.00 | 0.00 | 0.00 | 1.862 | 0.000 | 0.00 | 9.1 |
| 2.3 | 3.39 | 3.66 | 3.46 | 0.03 | 0.00 | -0.01 | 0.00 | 0.00 | 0.00 | 0.00 | 0.00 | 0.00 | 1.871 | 0.000 | 0.00 | 9.2 |
| 2.4 | 3.42 | 3.70 | 3.54 | 0.03 | 0.02 | -0.02 | 0.00 | 0.00 | 0.00 | 0.00 | 0.00 | 0.00 | 1.885 | 0.000 | 0.00 | 9.4 |
| 2.5 | 3.49 | 3.77 | 3.70 | 0.03 | 0.08 | -0.02 | 0.01 | 0.01 | 0.04 | 0.00 | 0.02 | 0.00 | 1.911 | 0.006 | 0.15 | 9.8 |
| 2.6 | 3.54 | 3.82 | 3.80 | 0.03 | 0.10 | -0.01 | 0.12 | 0.14 | 0.39 | -0.01 | 0.18 | -0.01 | 1.929 | 0.056 | 1.47 | 10.1 |
| 2.7 | 3.41 | 3.66 | 3.33 | 0.03 | -0.15 | 0.00 | 0.15 | 0.19 | 0.52 | 0.00 | 0.23 | 0.01 | 1.863 | 0.077 | 2.10 | 9.2 |
| 2.8 | 3.43 | 3.66 | 3.30 | 0.03 | -0.19 | -0.02 | 0.03 | 0.03 | 0.10 | 0.00 | 0.04 | 0.01 | 1.861 | 0.014 | 0.40 | 9.1 |
| 2.9 | 3.53 | 3.76 | 3.57 | 0.03 | -0.13 | -0.02 | 0.00 | 0.00 | 0.01 | 0.00 | 0.00 | 0.00 | 1.903 | 0.001 | 0.03 | 9.7 |
| 3.0 | 3.62 | 3.85 | 3.87 | 0.03 | -0.12 | -0.01 | 0.02 | 0.02 | 0.14 | 0.00 | -0.02 | 0.00 | 1.944 | 0.016 | 0.48 | 10.3 |
| 3.1 | 3.68 | 3.90 | 3.79 | 0.03 | -0.08 | -0.02 | 0.09 | 0.08 | 0.59 | 0.00 | -0.07 | 0.00 | 1.948 | 0.064 | 2.02 | 10.4 |
| 3.2 | 3.72 | 3.92 | 3.48 | 0.03 | 0.00 | -0.02 | 0.11 | 0.07 | 0.44 | 0.00 | -0.02 | 0.00 | 1.926 | 0.053 | 1.73 | 10.1 |
| 3.3 | 3.78 | 3.99 | 3.62 | 0.03 | 0.00 | -0.02 | 0.17 | 0.08 | 0.32 | 0.00 | 0.06 | -0.01 | 1.949 | 0.049 | 1.64 | 10.4 |
| 3.4 | 3.81 | 4.06 | 3.79 | 0.04 | -0.06 | -0.01 | 0.22 | 0.11 | 0.36 | 0.00 | 0.13 | 0.00 | 1.972 | 0.058 | 2.00 | 10.8 |
| 3.5 | 3.85 | 4.16 | 3.91 | 0.03 | -0.16 | -0.02 | 0.27 | 0.21 | 0.74 | 0.00 | 0.14 | 0.00 | 1.996 | 0.102 | 3.63 | 11.2 |
| 3.6 | 3.83 | 4.10 | 3.34 | 0.03 | -0.27 | -0.01 | 0.29 | 0.31 | 0.84 | 0.00 | 0.07 | -0.01 | 1.942 | 0.123 | 4.50 | 10.5 |
| 3.7 | 3.96 | 4.09 | 3.46 | 0.03 | -0.29 | -0.01 | 0.28 | 0.30 | 0.39 | 0.00 | -0.04 | 0.00 | 1.960 | 0.082 | 3.09 | 10.6 |
| 3.8 | 4.07 | 4.13 | 3.64 | 0.03 | -0.28 | -0.02 | 0.45 | 0.28 | 0.57 | 0.00 | -0.17 | 0.00 | 1.989 | 0.109 | 4.18 | 11.1 |
| 3.9 | 3.94 | 4.22 | 3.45 | 0.04 | -0.11 | -0.02 | 0.59 | 0.33 | 0.56 | 0.00 | -0.25 | 0.00 | 1.971 | 0.125 | 4.94 | 10.8 |
| 4.0 | 3.91 | 4.20 | 3.61 | 0.03 | -0.05 | -0.02 | 0.40 | 0.40 | 0.30 | 0.00 | -0.15 | 0.00 | 1.979 | 0.093 | 3.76 | 10.9 |
| 4.1 | 4.27 | 4.21 | 3.92 | 0.03 | -0.08 | -0.02 | 0.33 | 0.34 | 0.41 | 0.00 | -0.12 | 0.00 | 2.035 | 0.088 | 3.66 | 11.7 |
| 4.2 | 4.67 | 4.39 | 4.07 | 0.03 | -0.10 | -0.02 | 0.73 | 0.31 | 0.65 | 0.00 | -0.17 | 0.00 | 2.096 | 0.134 | 5.72 | 12.7 |
| 4.3 | 4.62 | 4.58 | 4.03 | 0.04 | 0.01 | -0.02 | 1.38 | 0.46 | 0.99 | -0.01 | -0.14 | 0.00 | 2.113 | 0.224 | 9.74 | 13.3 |
| 4.4 | 4.12 | 4.63 | 3.73 | 0.05 | -0.09 | -0.02 | 1.90 | 0.79 | 1.13 | 0.00 | -0.08 | -0.01 | 2.062 | 0.308 | 13.75 | 13.1 |
| 4.5 | 3.32 | 4.34 | 3.64 | 0.03 | -0.08 | -0.02 | 1.83 | 0.92 | 0.91 | 0.01 | -0.16 | 0.00 | 1.966 | 0.311 | 14.18 | 11.8 |
| 4.6 | 3.03 | 4.27 | 3.86 | 0.03 | -0.12 | -0.02 | 1.18 | 0.71 | 1.06 | 0.00 | -0.23 | 0.00 | 1.945 | 0.253 | 11.80 | 11.0 |
| 4.7 | 3.34 | 4.46 | 3.53 | 0.04 | 0.11 | -0.02 | 0.76 | 0.63 | 1.20 | 0.00 | -0.35 | 0.00 | 1.956 | 0.221 | 10.53 | 11.1 |
| 4.8 | 3.76 | 4.72 | 3.63 | 0.03 | 0.25 | -0.02 | 0.85 | 0.76 | 0.94 | 0.00 | -0.09 | 0.00 | 2.021 | 0.210 | 10.23 | 11.8 |
| 4.9 | 3.79 | 4.81 | 3.77 | 0.04 | 0.10 | -0.02 | 1.16 | 1.07 | 1.16 | -0.01 | 0.05 | -0.01 | 2.049 | 0.276 | 13.69 | 12.5 |
| 5.0 | 3.63 | 4.70 | 3.59 | 0.05 | -0.04 | -0.01 | 1.27 | 1.47 | 1.39 | -0.02 | 0.01 | -0.02 | 2.023 | 0.341 | 17.27 | 12.5 |
| 5.1 | 3.53 | 4.24 | 3.31 | 0.07 | -0.03 | -0.01 | 1.14 | 1.55 | 1.20 | 0.00 | -0.11 | -0.02 | 1.951 | 0.333 | 17.20 | 11.5 |
| 5.2 | 3.75 | 4.08 | 3.41 | 0.05 | 0.04 | -0.01 | 1.22 | 1.27 | 1.06 | 0.02 | -0.10 | -0.01 | 1.959 | 0.302 | 15.91 | 11.4 |
| 5.3 | 3.65 | 4.15 | 3.56 | 0.04 | 0.09 | -0.02 | 1.40 | 1.07 | 0.97 | 0.00 | -0.04 | -0.01 | 1.968 | 0.291 | 15.62 | 11.5 |
| 5.4 | 3.55 | 4.42 | 3.77 | 0.06 | -0.04 | -0.01 | 1.66 | 1.03 | 1.17 | 0.00 | 0.06 | -0.03 | 2.004 | 0.321 | 17.58 | 12.3 |
| 5.5 | 2.96 | 4.46 | 3.60 | 0.06 | -0.11 | 0.01 | 1.52 | 1.17 | 1.39 | 0.01 | -0.10 | -0.02 | 1.948 | 0.349 | 19.46 | 11.7 |
| 5.6 | 3.12 | 4.59 | 3.51 | 0.06 | -0.02 | 0.00 | 0.93 | 1.14 | 1.25 | 0.01 | -0.16 | -0.01 | 1.955 | 0.283 | 16.07 | 11.2 |
| 5.7 | 3.59 | 4.75 | 3.70 | 0.06 | 0.04 | 0.02 | 0.97 | 1.32 | 1.28 | 0.01 | -0.15 | -0.02 | 2.025 | 0.294 | 16.97 | 12.3 |
| 5.8 | 3.65 | 4.78 | 3.77 | 0.07 | 0.09 | 0.01 | 1.41 | 1.45 | 1.54 | 0.01 | -0.10 | 0.00 | 2.048 | 0.359 | 21.10 | 13.0 |
| 5.9 | 3.23 | 4.87 | 3.55 | 0.07 | 0.05 | 0.00 | 1.48 | 1.58 | 1.80 | 0.02 | -0.06 | -0.03 | 2.012 | 0.403 | 24.10 | 12.9 |
| 6.0 | 3.19 | 5.05 | 3.27 | 0.07 | 0.05 | 0.05 | 1.13 | 1.65 | 1.76 | 0.01 | -0.04 | -0.05 | 1.995 | 0.379 | 23.07 | 12.4 |
| 6.1 | 3.46 | 5.51 | 3.17 | 0.10 | 0.01 | 0.09 | 1.07 | 2.03 | 1.68 | 0.02 | -0.06 | 0.00 | 2.049 | 0.389 | 24.02 | 13.1 |
| 6.2 | 3.54 | 5.57 | 3.05 | 0.10 | 0.02 | 0.11 | 1.24 | 3.24 | 1.51 | 0.07 | -0.08 | 0.04 | 2.070 | 0.482 | 30.32 | 13.9 |
| 6.3 | 3.50 | 4.37 | 3.21 | 0.07 | 0.05 | 0.13 | 1.25 | 4.07 | 1.39 | 0.10 | -0.09 | 0.12 | 2.001 | 0.560 | 35.74 | 14.0 |
| 6.4 | 3.61 | 2.99 | 3.18 | 0.01 | 0.05 | 0.01 | 1.25 | 3.77 | 1.48 | 0.12 | -0.07 | 0.23 | 1.894 | 0.572 | 37.12 | 13.6 |
| 6.5 | 3.66 | 2.56 | 3.20 | -0.02 | 0.07 | -0.11 | 1.45 | 2.62 | 1.32 | 0.06 | -0.07 | 0.14 | 1.839 | 0.488 | 32.15 | 11.9 |
| 6.6 | 3.54 | 2.87 | 3.42 | -0.01 | 0.08 | -0.11 | 1.48 | 2.10 | 1.35 | 0.03 | -0.02 | 0.08 | 1.863 | 0.442 | 29.55 | 11.4 |
| 6.7 | 3.58 | 3.10 | 3.49 | 0.00 | 0.01 | -0.11 | 1.48 | 1.84 | 1.52 | 0.01 | 0.00 | 0.05 | 1.889 | 0.426 | 28.95 | 11.5 |
| 6.8 | 3.62 | 3.32 | 3.53 | 0.03 | 0.00 | -0.10 | 1.50 | 1.75 | 1.67 | 0.02 | -0.08 | 0.03 | 1.916 | 0.428 | 29.51 | 11.8 |
| 6.9 | 3.76 | 3.48 | 3.41 | 0.02 | 0.06 | -0.08 | 1.62 | 1.75 | 1.91 | 0.03 | -0.07 | 0.01 | 1.938 | 0.453 | 31.70 | 12.3 |
| 7.0 | 3.68 | 3.57 | 3.17 | 0.02 | 0.05 | -0.07 | 1.94 | 1.72 | 1.91 | 0.03 | -0.06 | 0.01 | 1.925 | 0.483 | 34.25 | 12.4 |
| 7.1 | 3.39 | 3.75 | 3.09 | 0.01 | 0.07 | -0.08 | 1.91 | 1.72 | 1.83 | 0.03 | -0.01 | 0.01 | 1.906 | 0.477 | 34.35 | 12.1 |
| 7.2 | 3.50 | 3.92 | 3.03 | 0.01 | -0.01 | -0.07 | 1.72 | 1.80 | 1.70 | 0.01 | 0.00 | 0.00 | 1.921 | 0.452 | 33.00 | 12.1 |
| 7.3 | 3.83 | 4.13 | 3.26 | 0.02 | -0.05 | -0.07 | 2.04 | 2.13 | 1.64 | 0.01 | -0.07 | 0.00 | 1.993 | 0.486 | 35.98 | 13.3 |
| 7.4 | 3.34 | 3.68 | 3.25 | 0.03 | 0.04 | -0.07 | 2.65 | 2.45 | 1.91 | 0.01 | -0.16 | -0.01 | 1.946 | 0.601 | 45.09 | 13.9 |
| 7.5 | 2.76 | 3.51 | 3.10 | 0.04 | 0.07 | -0.07 | 2.25 | 1.98 | 1.92 | 0.01 | -0.07 | 0.00 | 1.852 | 0.554 | 42.12 | 12.3 |
| 7.6 | 2.85 | 3.93 | 3.09 | 0.04 | 0.06 | -0.08 | 1.94 | 1.85 | 1.88 | 0.02 | -0.13 | -0.02 | 1.882 | 0.503 | 38.73 | 12.1 |
| 7.7 | 2.88 | 4.24 | 3.11 | 0.04 | 0.16 | -0.07 | 1.90 | 2.23 | 1.91 | 0.03 | -0.09 | -0.04 | 1.920 | 0.525 | 40.95 | 12.8 |
| 7.8 | 2.94 | 4.02 | 3.11 | 0.03 | 0.13 | -0.04 | 1.74 | 2.64 | 1.95 | 0.02 | 0.00 | -0.04 | 1.913 | 0.551 | 43.59 | 12.8 |
| 7.9 | 3.14 | 3.75 | 3.16 | 0.03 | 0.09 | -0.04 | 1.86 | 2.66 | 2.05 | 0.02 | -0.02 | -0.02 | 1.918 | 0.571 | 45.72 | 13.2 |
| 8.0 | 2.94 | 3.65 | 3.07 | 0.03 | 0.12 | -0.04 | 2.03 | 2.57 | 2.26 | 0.02 | 0.02 | -0.02 | 1.894 | 0.604 | 48.97 | 13.3 |
| 8.1 | 2.85 | 3.64 | 2.82 | 0.04 | 0.05 | -0.04 | 1.75 | 2.54 | 2.30 | 0.02 | 0.07 | -0.01 | 1.858 | 0.591 | 48.53 | 12.7 |
| 8.2 | 3.13 | 3.65 | 2.65 | 0.04 | -0.01 | -0.05 | 1.78 | 2.51 | 2.22 | 0.03 | 0.03 | -0.01 | 1.866 | 0.581 | 48.31 | 12.8 |
| 8.3 | 3.01 | 3.67 | 2.61 | 0.04 | -0.02 | -0.04 | 1.94 | 2.45 | 2.00 | 0.03 | -0.02 | -0.02 | 1.851 | 0.575 | 48.39 | 12.5 |
| 8.4 | 3.06 | 3.95 | 2.80 | 0.04 | 0.02 | -0.03 | 1.80 | 2.44 | 2.02 | 0.02 | -0.05 | -0.01 | 1.890 | 0.551 | 46.95 | 12.6 |
| 8.5 | 3.16 | 4.05 | 2.65 | 0.04 | 0.01 | -0.04 | 2.01 | 2.76 | 2.21 | 0.03 | -0.02 | 0.00 | 1.913 | 0.609 | 52.46 | 13.6 |
| 8.6 | 2.93 | 4.05 | 2.47 | 0.03 | -0.01 | -0.05 | 2.00 | 2.99 | 2.07 | 0.03 | -0.08 | -0.01 | 1.882 | 0.625 | 54.51 | 13.3 |
| 8.7 | 3.05 | 3.76 | 2.51 | 0.04 | 0.05 | -0.04 | 1.84 | 3.31 | 1.90 | 0.03 | -0.09 | -0.01 | 1.871 | 0.628 | 55.37 | 13.2 |
| 8.8 | 3.20 | 3.60 | 2.66 | 0.04 | 0.05 | -0.05 | 1.96 | 3.10 | 1.90 | 0.03 | -0.10 | -0.02 | 1.880 | 0.618 | 55.08 | 13.2 |
| 8.9 | 3.14 | 3.68 | 2.59 | 0.03 | 0.13 | -0.04 | 2.15 | 3.16 | 1.97 | 0.03 | -0.09 | -0.01 | 1.885 | 0.644 | 58.12 | 13.6 |
| 9.0 | 3.05 | 3.69 | 2.62 | 0.02 | 0.11 | -0.04 | 2.10 | 3.33 | 1.86 | 0.02 | -0.02 | -0.01 | 1.880 | 0.645 | 58.87 | 13.5 |
| 9.1 | 3.12 | 3.48 | 2.77 | 0.04 | 0.07 | -0.03 | 2.12 | 3.40 | 1.90 | 0.02 | -0.01 | 0.01 | 1.885 | 0.656 | 60.50 | 13.8 |
| 9.2 | 3.11 | 3.51 | 2.76 | 0.03 | 0.08 | -0.05 | 2.17 | 3.30 | 2.06 | 0.01 | -0.03 | 0.01 | 1.888 | 0.664 | 61.95 | 13.9 |
| 9.3 | 3.20 | 3.52 | 2.70 | 0.06 | 0.07 | -0.05 | 2.14 | 3.38 | 2.11 | -0.01 | 0.01 | 0.01 | 1.895 | 0.671 | 63.24 | 14.1 |
| 9.4 | 3.43 | 3.71 | 2.63 | 0.09 | -0.01 | -0.06 | 2.34 | 3.22 | 2.14 | 0.03 | 0.00 | 0.02 | 1.924 | 0.667 | 63.57 | 14.4 |
| 9.5 | 3.30 | 4.26 | 2.59 | 0.03 | -0.01 | -0.07 | 2.79 | 3.52 | 2.11 | 0.07 | -0.13 | 0.02 | 1.972 | 0.711 | 68.44 | 15.3 |
| 9.6 | 2.95 | 4.69 | 2.60 | -0.02 | 0.12 | -0.09 | 2.88 | 4.65 | 2.10 | -0.01 | -0.15 | 0.02 | 2.012 | 0.798 | 77.61 | 16.6 |
| 9.7 | 2.77 | 3.30 | 2.59 | 0.06 | 0.15 | -0.10 | 2.77 | 5.90 | 2.11 | -0.06 | -0.07 | 0.01 | 1.936 | 0.928 | 91.20 | 17.7 |
| 9.8 | 2.75 | 2.31 | 2.61 | 0.10 | 0.12 | -0.11 | 2.81 | 5.12 | 2.12 | -0.03 | -0.06 | 0.00 | 1.840 | 0.910 | 90.40 | 17.1 |
| 9.9 | 2.53 | 2.23 | 2.60 | 0.11 | 0.14 | -0.12 | 2.83 | 5.11 | 2.14 | -0.02 | -0.07 | 0.00 | 1.819 | 0.924 | 92.69 | 17.2 |
| 10.0 | 2.44 | 1.59 | 2.61 | 0.14 | 0.15 | -0.13 | 2.66 | 4.94 | 2.15 | -0.02 | -0.06 | -0.02 | 1.753 | 0.928 | 94.01 | 17.1 |
| 10.1 | 2.43 | 1.40 | 2.57 | 0.16 | 0.21 | -0.12 | 2.55 | 4.51 | 2.13 | 0.01 | -0.07 | -0.01 | 1.713 | 0.894 | 91.54 | 16.4 |
| 10.2 | 2.53 | 1.19 | 2.72 | 0.16 | 0.25 | -0.15 | 2.44 | 4.28 | 2.07 | 0.01 | 0.05 | 0.01 | 1.700 | 0.861 | 89.05 | 16.1 |
| 10.3 | 2.63 | 1.23 | 2.88 | 0.20 | 0.11 | -0.19 | 2.46 | 3.75 | 2.17 | 0.02 | 0.10 | -0.01 | 1.708 | 0.818 | 85.41 | 15.5 |
| 10.4 | 2.73 | 1.50 | 2.90 | 0.25 | 0.11 | -0.20 | 2.42 | 3.74 | 2.43 | 0.04 | -0.03 | -0.03 | 1.746 | 0.820 | 86.45 | 15.7 |
| 10.5 | 3.03 | 1.48 | 2.85 | 0.30 | 0.19 | -0.26 | 2.51 | 3.67 | 2.42 | 0.11 | -0.04 | -0.05 | 1.764 | 0.813 | 86.53 | 15.8 |
| 10.6 | 3.17 | 1.70 | 3.08 | 0.29 | 0.28 | -0.29 | 2.88 | 3.56 | 2.56 | 0.19 | -0.03 | -0.10 | 1.824 | 0.823 | 88.42 | 16.3 |
| 10.7 | 3.18 | 1.98 | 3.12 | 0.33 | 0.38 | -0.37 | 3.26 | 3.89 | 3.04 | 0.23 | 0.14 | -0.17 | 1.889 | 0.899 | 97.48 | 17.8 |
| 10.8 | 2.98 | 1.74 | 2.78 | 0.31 | 0.21 | -0.39 | 3.70 | 4.38 | 3.42 | 0.42 | 0.31 | -0.38 | 1.881 | 1.018 | 111.48 | 19.5 |
| 10.9 | 2.71 | 1.30 | 2.43 | 0.19 | 0.11 | -0.19 | 3.94 | 4.54 | 3.49 | 0.48 | 0.24 | -0.54 | 1.827 | 1.092 | 120.63 | 20.5 |
| 11.0 | 2.37 | 0.83 | 2.27 | 0.11 | 0.07 | -0.03 | 4.43 | 4.53 | 3.56 | 0.60 | 0.26 | -0.48 | 1.786 | 1.169 | 130.29 | 21.8 |
| 11.1 | 1.39 | 0.44 | 1.93 | -0.15 | 0.02 | -0.01 | 4.58 | 4.28 | 3.75 | 0.65 | 0.18 | -0.49 | 1.679 | 1.251 | 140.78 | 23.1 |
| 11.2 | 0.80 | 0.21 | 1.52 | -0.36 | 0.08 | 0.14 | 3.93 | 4.01 | 3.71 | 0.47 | 0.21 | -0.56 | 1.552 | 1.251 | 142.01 | 23.2 |
| 11.3 | 0.79 | 0.08 | 1.10 | -0.36 | 0.00 | 0.36 | 3.52 | 3.65 | 3.56 | 0.29 | 0.31 | -0.45 | 1.465 | 1.220 | 139.76 | 22.7 |
| 11.4 | 0.66 | 0.15 | 0.78 | -0.33 | -0.20 | 0.42 | 3.33 | 3.43 | 3.17 | 0.20 | 0.27 | -0.24 | 1.394 | 1.187 | 137.19 | 22.1 |
| 11.5 | 0.58 | 0.09 | 0.85 | -0.31 | -0.24 | 0.34 | 3.02 | 3.29 | 2.72 | 0.14 | 0.05 | -0.09 | 1.335 | 1.128 | 131.53 | 20.9 |
| 11.6 | 0.58 | 0.13 | 1.03 | -0.27 | -0.15 | 0.26 | 2.85 | 3.07 | 2.67 | 0.10 | -0.10 | -0.06 | 1.323 | 1.081 | 127.14 | 19.7 |
| 11.7 | 0.48 | 0.18 | 0.91 | -0.26 | 0.05 | 0.23 | 2.57 | 3.03 | 2.68 | 0.08 | -0.14 | -0.05 | 1.291 | 1.069 | 126.72 | 19.4 |
| 11.8 | 0.65 | 0.10 | 0.83 | -0.24 | 0.20 | 0.21 | 2.25 | 2.91 | 2.41 | 0.04 | 0.01 | -0.03 | 1.245 | 1.013 | 121.15 | 18.1 |
| 11.9 | 0.89 | 0.16 | 1.01 | -0.22 | 0.11 | 0.19 | 2.18 | 2.71 | 2.29 | 0.02 | 0.18 | -0.01 | 1.260 | 0.950 | 114.60 | 16.5 |
| 12.0 | 1.00 | 0.24 | 1.02 | -0.20 | 0.03 | 0.17 | 2.23 | 2.71 | 2.34 | 0.01 | 0.16 | -0.01 | 1.284 | 0.946 | 115.02 | 16.3 |
| 12.1 | 0.95 | 0.18 | 0.92 | -0.18 | 0.00 | 0.15 | 2.28 | 2.64 | 2.34 | 0.00 | 0.18 | 0.01 | 1.264 | 0.956 | 117.25 | 16.6 |
| 12.2 | 0.92 | 0.24 | 0.80 | -0.16 | -0.07 | 0.13 | 2.13 | 2.56 | 2.16 | -0.01 | 0.14 | 0.00 | 1.231 | 0.928 | 114.70 | 15.9 |
| 12.3 | 1.01 | 0.18 | 0.83 | -0.13 | -0.06 | 0.11 | 2.07 | 2.59 | 1.95 | -0.01 | 0.11 | 0.00 | 1.221 | 0.903 | 112.52 | 15.2 |
| 12.5 | 1.10 | 0.04 | 1.17 | -0.13 | -0.09 | 0.13 | 2.03 | 2.14 | 1.66 | -0.01 | 0.07 | -0.02 | 1.197 | 0.813 | 103.01 | 13.7 |
| 13.0 | 1.40 | 0.74 | 1.64 | -0.19 | -0.20 | 0.15 | 2.10 | 2.05 | 2.04 | 0.00 | 0.14 | -0.07 | 1.355 | 0.761 | 100.22 | 12.1 |
| 13.5 | 1.07 | 0.56 | 1.08 | 0.05 | 0.00 | -0.02 | 2.34 | 2.13 | 2.98 | -0.20 | -0.32 | 0.22 | 1.332 | 0.933 | 127.63 | 15.5 |
| 14.0 | 1.09 | 0.52 | 0.80 | 0.00 | 0.19 | 0.02 | 1.99 | 1.86 | 1.84 | -0.04 | 0.03 | -0.02 | 1.197 | 0.793 | 112.48 | 12.5 |
| 14.5 | 1.13 | 0.58 | 1.06 | -0.03 | 0.09 | 0.04 | 2.22 | 1.87 | 1.95 | -0.07 | 0.04 | 0.00 | 1.253 | 0.804 | 118.20 | 12.6 |
| 15.0 | 0.97 | 0.62 | 0.92 | 0.03 | 0.02 | 0.01 | 2.35 | 2.11 | 2.02 | -0.02 | 0.06 | 0.02 | 1.256 | 0.861 | 130.84 | 13.9 |
| 15.5 | 0.79 | 0.32 | 0.82 | 0.00 | -0.14 | -0.02 | 2.26 | 1.93 | 2.20 | -0.05 | 0.03 | 0.03 | 1.198 | 0.890 | 139.81 | 15.1 |
| 16.0 | 0.63 | 0.44 | 0.66 | -0.01 | 0.01 | 0.04 | 2.37 | 1.90 | 2.01 | -0.03 | 0.00 | -0.02 | 1.172 | 0.892 | 144.72 | 15.0 |
| 16.5 | 0.24 | 0.21 | 0.59 | 0.01 | 0.00 | 0.00 | 2.25 | 1.86 | 1.99 | -0.03 | 0.01 | 0.01 | 1.097 | 0.927 | 154.98 | 16.6 |
| 17.0 | 0.00 | 0.30 | 0.53 | 0.02 | 0.04 | 0.03 | 1.80 | 1.84 | 1.87 | 0.01 | 0.02 | 0.02 | 1.032 | 0.890 | 153.30 | 16.4 |
| 17.5 | 0.12 | 0.14 | 0.22 | 0.00 | 0.00 | -0.02 | 1.62 | 1.51 | 1.81 | -0.04 | 0.07 | 0.04 | 0.951 | 0.865 | 153.43 | 16.5 |
| 18.0 | 0.11 | 0.19 | 0.17 | -0.01 | 0.01 | 0.00 | 1.52 | 1.54 | 1.54 | 0.02 | 0.07 | 0.00 | 0.921 | 0.833 | 151.91 | 16.0 |
| 18.5 | 0.05 | -0.03 | 0.16 | 0.01 | -0.05 | 0.02 | 1.40 | 1.50 | 1.45 | 0.01 | 0.05 | -0.02 | 0.870 | 0.834 | 156.44 | 17.0 |
| 19.0 | 0.06 | -0.20 | 0.18 | -0.03 | -0.03 | -0.02 | 1.31 | 1.35 | 1.42 | 0.04 | 0.03 | 0.00 | 0.829 | 0.821 | 158.04 | 17.7 |
| 19.5 | -0.05 | -0.19 | 0.09 | -0.02 | -0.09 | 0.02 | 1.20 | 1.08 | 1.26 | 0.00 | -0.03 | -0.02 | 0.753 | 0.783 | 154.77 | 18.7 |
| 20.0 | -0.02 | -0.10 | 0.10 | -0.01 | -0.01 | 0.00 | 1.09 | 0.97 | 1.11 | -0.02 | -0.04 | 0.01 | 0.725 | 0.731 | 148.13 | 17.6 |
| 20.5 | 0.03 | -0.06 | 0.11 | -0.01 | 0.01 | -0.01 | 0.94 | 0.85 | 1.04 | -0.01 | -0.03 | 0.00 | 0.697 | 0.676 | 140.46 | 16.7 |
| 21.0 | 0.08 | -0.01 | 0.12 | -0.02 | 0.00 | 0.00 | 0.89 | 0.79 | 0.96 | -0.02 | 0.00 | 0.01 | 0.687 | 0.641 | 136.35 | 15.8 |
| 21.5 | 0.13 | 0.02 | 0.14 | -0.02 | -0.02 | -0.01 | 0.82 | 0.73 | 0.85 | 0.00 | 0.03 | 0.00 | 0.671 | 0.594 | 129.46 | 14.8 |
| 22.0 | 0.15 | 0.10 | 0.19 | 0.00 | -0.03 | -0.01 | 0.76 | 0.63 | 0.80 | -0.01 | 0.01 | 0.00 | 0.666 | 0.548 | 122.20 | 13.6 |
| 22.5 | 0.19 | 0.12 | 0.22 | -0.01 | -0.01 | 0.02 | 0.72 | 0.62 | 0.81 | -0.01 | -0.03 | -0.01 | 0.676 | 0.529 | 120.58 | 12.6 |
| 23.0 | 0.16 | 0.16 | 0.19 | -0.03 | -0.01 | 0.01 | 0.65 | 0.57 | 0.72 | -0.01 | 0.02 | -0.01 | 0.648 | 0.501 | 116.73 | 12.7 |
| 23.5 | 0.23 | 0.20 | 0.24 | 0.00 | 0.00 | 0.01 | 0.65 | 0.51 | 0.69 | -0.02 | 0.02 | 0.01 | 0.663 | 0.464 | 110.48 | 11.1 |
| 24.0 | 0.25 | 0.25 | 0.24 | 0.01 | -0.02 | 0.02 | 0.56 | 0.49 | 0.65 | -0.02 | -0.01 | 0.01 | 0.657 | 0.433 | 105.28 | 10.4 |
| 24.5 | 0.29 | 0.27 | 0.22 | -0.01 | -0.02 | 0.01 | 0.56 | 0.47 | 0.62 | 0.00 | 0.01 | 0.01 | 0.658 | 0.417 | 103.48 | 10.0 |
| 25.0 | 0.30 | 0.30 | 0.21 | 0.01 | -0.03 | -0.01 | 0.56 | 0.46 | 0.61 | -0.01 | 0.00 | 0.01 | 0.662 | 0.410 | 103.97 | 9.7 |

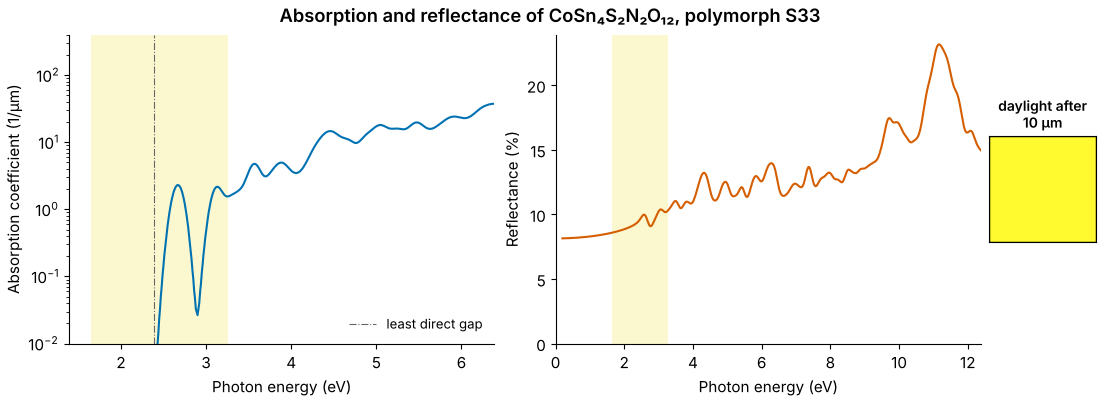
The absorption coefficient of the mean permittivity (left), and the reflectance face on as a mean over polarisations, smoothed by 0.05 eV (middle), moved up by 0.82 eV to HSE06's gap. Yellow marks the visible range. The square is the colour of daylight after 10 µm of the crystal, with no loss to reflection.

Daylight that has passed 10 µm of the crystal has the CIELAB coordinates L* 97, a* -15, b* 88, which is yellow. With no shift it has L* 46, a* 45, b* 79, which is orange. Daylight and the eye are the CIE's standards, D65 and the observer of 1931.

These are the most prominent peaks of the mean ε₂ between bands below 12 eV, after smoothing by 0.1 eV. The shares are those of the transitions within 0.25 eV of each, by the shells on which they start and end.

| Energy (eV) | ε₂ | Largest shares |
| --- | --- | --- |
| 2.66 | 0.19 | Co d → Sn s 21%, Co d → O p 15% and Co d → O s 13% |
| 4.46 | 1.15 | O p → Sn s 19%, O p → O p 16% and O p → O s 11% |
| 6.32 | 2.11 | O p → O p 23%, O p → Co d 21% and O p → Sn s 14% |
| 9.76 | 3.41 | O p → O p 20% and O p → Sn p 18% |
| 11.04 | 4.11 | O p → O p 18%, O p → Sn p 13% and N p → N p 10% |

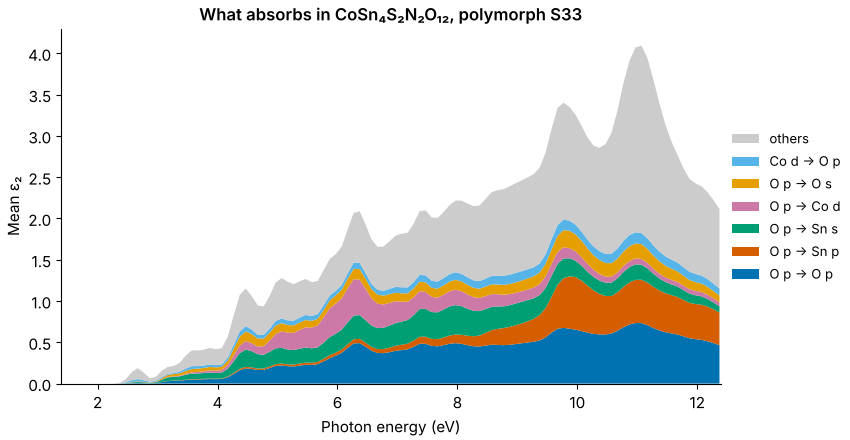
The mean ε₂, moved up by 0.82 eV to HSE06's gap, smoothed by 0.1 eV and split by the shells on which its transitions start and end. The shares are those at the coarser mesh's points, by the states' weights in the atoms' spheres.

#### Energy loss and films

A fast electron loses energy in proportion to −Im(1/ε), which peaks at a plasmon, where ε₁ passes through zero. A peak at which ε₁ stays far from zero comes from transitions between bands, and the main plasmon can lie above the range shown. Local fields, which are left out, move such peaks, and transitions above 30 eV count here only by their static part. The curve is highest near the end of its range, and isn't reliable there, since local fields can damp such a rise strongly and the calculated bands are running out.

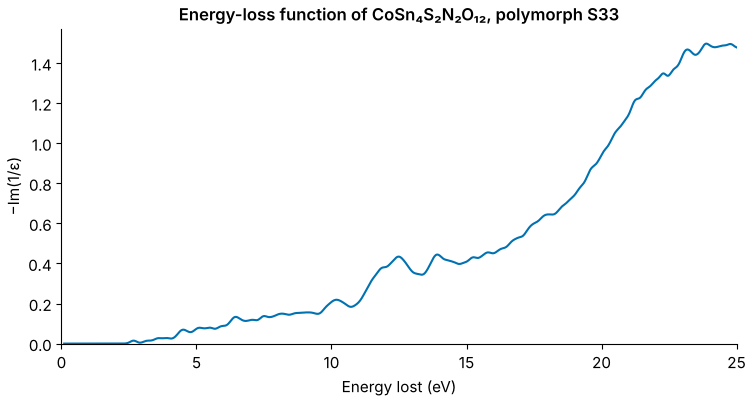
The loss function of the mean permittivity, as fast electrons would see it at small angles, moved up by 0.82 eV to HSE06's gap, smoothed by 0.1 eV.

A free-standing film of thickness d passes the share |(1 − r²) e^(iδ) / (1 − r² e^(2iδ))|² of the light, with r = (√ε − 1)/(√ε + 1) and δ = 2π √ε d/λ. The table gives it in %, for the mean permittivity.

| Wavelength (nm) | 50 nm | 200 nm | 1000 nm |
| --- | --- | --- | --- |
| 193 | 14.1 | 0.1 | 0.0 |
| 248 | 35.9 | 2.5 | 0.0 |
| 355 | 56.9 | 39.1 | 2.5 |
| 405 | 61.9 | 69.9 | 18.5 |
| 486 | 67.1 | 61.8 | 48.0 |
| 589 | 76.8 | 81.4 | 78.2 |
| 656 | 80.0 | 94.4 | 72.9 |
| 1064 | 90.6 | 78.0 | 73.3 |
| 1550 | 95.2 | 72.1 | 77.6 |
| 2500 | 98.1 | 80.6 | 72.7 |

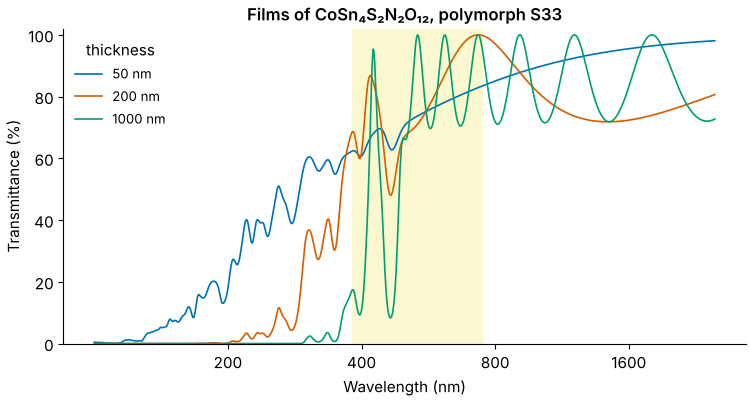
The transmittance of free-standing films of fine grains, with their interference fringes, moved up by 0.82 eV to HSE06's gap. Yellow marks the visible range.

#### Refractive index

Under the gap the principal indices are the roots of the tensor's eigenvalues, and the birefringence is the greatest less the least. The lattice's part, which lowers the index in the infrared, is left out.

| Wavelength (nm) | Least | Middle | Greatest | Mean | Birefringence |
| --- | --- | --- | --- | --- | --- |
| 589 | 1.825 | 1.838 | 1.899 | 1.854 | 0.075 |
| 656 | 1.812 | 1.822 | 1.888 | 1.840 | 0.076 |
| 1064 | 1.783 | 1.793 | 1.862 | 1.813 | 0.079 |
| 1550 | 1.775 | 1.785 | 1.855 | 1.805 | 0.080 |
| 2500 | 1.771 | 1.781 | 1.851 | 1.801 | 0.080 |
| 5000 | 1.769 | 1.779 | 1.849 | 1.799 | 0.081 |

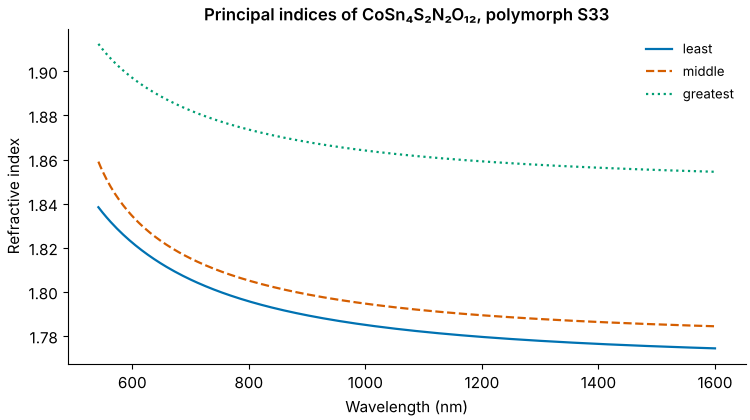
The three principal refractive indices where the crystal doesn't absorb by direct transitions, moved up by 0.82 eV to HSE06's gap. The lattice's part is left out.

Up to 1.79 eV the mean permittivity fits Sellmeier's form n² = 2.4804 + 0.7547 λ²/(λ² − 0.07228), with λ in µm, and misses by 7.1e-05 as a root mean square. From it come the group index, n − λ dn/dλ, and the dispersion of the group velocity, λ³/(2πc²) d²n/dλ². The lattice's part, which turns the dispersion negative in the infrared, is left out.

| Wavelength (nm) | Index | Group index | Dispersion (fs²/mm) |
| --- | --- | --- | --- |
| 1064 | 1.813 | 1.843 | 186 |
| 1550 | 1.805 | 1.818 | 114 |
| 2500 | 1.801 | 1.806 | 67 |

#### As a solar absorber

A film of thickness d with a mirror behind it absorbs the share 1 − exp(−2αd) of each energy in the standard spectrum AM1.5G (ASTM G173, 1000 W/m²), which gives its short-circuit current J. Its dark current is taken as the emission of a perfect absorber with its gap of 1.9539 eV, without spin–orbit coupling, at 300 K: J₀ = 2πq (kT)³ (x² + 2x + 2) exp(−x)/(h³c²) = 2.41e-27 mA/cm², with q the electron's charge and x the gap over kT. So a weak edge lowers the current, and isn't allowed to raise the open-circuit voltage, V = kT ln(J/J₀ + 1)/q. The efficiency is the greatest power on the diode's curve, J × V × the fill factor, over the sunlight's. All the sunlight above the gap would give 15.6 mA/cm² and 23.8%, which is Shockley and Queisser's limit. Defects, reflection and transport are left out.

| Thickness (nm) | J (mA/cm²) | Share of the light above the gap (%) | V (V) | Fill factor | Efficiency (%) |
| --- | --- | --- | --- | --- | --- |
| 50 | 0.76 | 5 | 1.577 | 0.917 | 1.1 |
| 100 | 1.38 | 9 | 1.593 | 0.918 | 2.0 |
| 200 | 2.31 | 15 | 1.606 | 0.919 | 3.4 |
| 500 | 3.80 | 24 | 1.619 | 0.919 | 5.6 |
| 1000 | 4.73 | 30 | 1.625 | 0.919 | 7.1 |
| 2000 | 5.40 | 35 | 1.628 | 0.919 | 8.1 |
| 5000 | 6.08 | 39 | 1.631 | 0.920 | 9.1 |

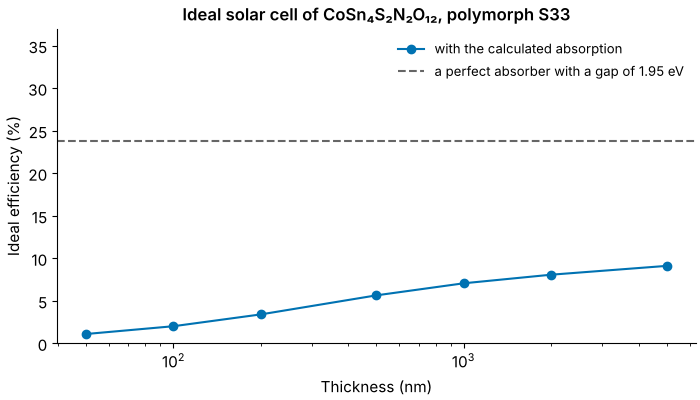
An ideal solar cell's efficiency against the film's thickness, with two passes of the light and a perfect absorber's dark current.

#### Error bars

Each value was found again from the coarser mesh's spectrum, and with the gap raised by its own error bar. Its error bar is the root of the sum of the two changes' squares. That covers the sampling of the Brillouin zone alone, and not along a₃, where both meshes have the same count. The last column has each value with r²SCAN+rVV10+U's own gap, and so shows how much it hangs on the functional. Neither covers excitons, local fields or the lattice's motion.

|  | Finer mesh | Coarser mesh | Gap raised by its error bar | ± | With no shift |
| --- | --- | --- | --- | --- | --- |
| Mean electronic permittivity after the shift | 3.235 | 3.232 | 3.233 | 0.003 | 3.468 |
| Least principal permittivity | 3.126 | 3.122 | 3.124 | 0.004 | 3.351 |
| Greatest principal permittivity | 3.417 | 3.416 | 3.415 | 0.003 | 3.661 |
| Mean index at 589 nm | 1.8540 | 1.8515 | 1.8530 | 0.0026 | – |
| Birefringence at 589 nm without local fields | 0.0745 | 0.0762 | 0.0745 | 0.0016 | – |
| Energy at which absorption first reaches 1 per µm (eV) | 2.575 | 2.718 | 2.583 | 0.143 | 1.781 |
| Absorption 0.5 eV above the least direct gap (1/µm) | 0.03 | 2.28 | 0.03 | 2.25 | 0.02 |
| Absorption 1 eV above the least direct gap (1/µm) | 1.94 | 2.72 | 1.95 | 0.78 | 1.45 |
| Ideal solar efficiency of a 500 nm film (%) | 5.65 | 4.29 | 5.60 | 1.36 | 10.19 |
| Ideal solar efficiency of a 2 µm film (%) | 8.08 | 5.83 | 8.02 | 2.25 | 14.69 |
| Solar limit of a perfect absorber with the same gap (%) | 23.82 | 23.82 | 23.62 | 0.20 | 33.46 |
| Reflectance at 589 nm (%) | 8.95 | 8.92 | 8.94 | 0.04 | 10.30 |

The error bar of HSE06's gaps is the 0.0090 eV between its two meshes, and covers the mesh alone.

#### Limits

The least gap is 0.43 eV under the least direct one, and absorption between the two, which needs a phonon, a turned spin or both, is left out.

HSE06's own direct gap is as low as 2.34 eV at its few points, so the single shift's 2.39 eV is too high.

The shift rests on HSE06. Another hybrid can give another gap, which the error bars don't cover.

Local fields differ between the axes, so they can change the birefringence by far more than its error bar here. A self-consistent response to a field includes them, and this spectrum doesn't.

Gaussians at a few k-points give the absorption just above the edge as separate bumps, and what they spill under the least direct gap is cut from ε₂ but kept in ε₁. So the onset and any thin film's efficiency are rough.

Transitions within an open shell (d–d or f–f), which are weak but can set a crystal's colour, aren't described by independent electrons. Nor are the multiplets and the pull of a hole left in such a shell, so an edge that starts on one is rough.



Further known sources of error: the limited number of empty bands; the electrons' incomplete convergence.

## Carrier masses of CoSn4S2N2O12 (S33)

The bands are VASP's, in r²SCAN, with a Hubbard U where the polymorph has one.

The values are those of state S33, which stands for the polymorph.

### The bands

The cell, in Å, is the one relaxed in r²SCAN+rVV10, with 42 atoms. Tensors below are in its Cartesian frame, directions in square brackets are the nearest short multiples of its vectors, within 8°, and k-points are fractions of its reciprocal vectors.

```
    4.6854     0.0020     0.0176
    0.0024     6.4169    -0.0172
   -0.4024    -0.8332    20.1524
```

The density was found in r²SCAN+U without spin–orbit coupling, in VASP, with plane waves to 500 eV on a 6×4×2 mesh. rVV10, which serves the forces, is left out. U − J is 2.4 eV on Co d, as fixed by matching HSE06's moment in this compound. The moments were started opposed, as in the lowest of the calculated orders that fit this cell, though those were compared in another arrangement of the atoms, and the cell ended with 0.0 μB. That state is kept at every temperature.

VASP printed these iterations, with the energy, its change and the residuals:

```
       N       E                     dE             d eps       ncg     rms          rms(c)
DAV:   1     0.106805062937E+05    0.10681E+05   -0.63697E+04 37512   0.925E+03
DAV:   2     0.468840259455E+04   -0.59921E+04   -0.49543E+04 25272   0.221E+03
DAV:   3     0.124617556704E+04   -0.34422E+04   -0.32185E+04 32104   0.755E+02
DAV:   4    -0.390815482165E+02   -0.12853E+04   -0.11845E+04 45664   0.696E+02
DAV:   5    -0.455346664795E+03   -0.41627E+03   -0.37863E+03 45920   0.535E+02
DAV:   6    -0.604182243523E+03   -0.14884E+03   -0.13995E+03 46528   0.343E+02    0.748E+01
DAV:   7    -0.496188977771E+03    0.10799E+03   -0.35515E+02 46376   0.310E+02    0.505E+01
DAV:   8    -0.494347846955E+03    0.18411E+01   -0.90732E+01 46000   0.169E+02    0.399E+01
DAV:   9    -0.493165528880E+03    0.11823E+01   -0.60897E+01 46472   0.150E+02    0.194E+01
DAV:  10    -0.495283629351E+03   -0.21181E+01   -0.18019E+01 46480   0.457E+01    0.208E+01
DAV:  11    -0.495443749352E+03   -0.16012E+00   -0.14960E+00 46528   0.171E+01    0.273E+01
DAV:  12    -0.494667854347E+03    0.77590E+00   -0.42906E+00 43120   0.439E+01    0.789E+00
DAV:  13    -0.494769020071E+03   -0.10117E+00   -0.13487E+00 45992   0.855E+00    0.563E+00
DAV:  14    -0.494780087723E+03   -0.11068E-01   -0.83286E-02 45960   0.430E+00    0.511E+00
DAV:  15    -0.494786920798E+03   -0.68331E-02   -0.39798E-02 45688   0.492E+00    0.338E+00
DAV:  16    -0.494791801135E+03   -0.48803E-02   -0.38719E-02 45864   0.403E+00    0.206E+00
DAV:  17    -0.494789308409E+03    0.24927E-02   -0.15339E-02 45736   0.190E+00    0.138E+00
DAV:  18    -0.494791859487E+03   -0.25511E-02   -0.53523E-03 44136   0.185E+00    0.697E-01
DAV:  19    -0.494791384147E+03    0.47534E-03   -0.87108E-03 40536   0.163E+00    0.200E-01
DAV:  20    -0.494792385966E+03   -0.10018E-02   -0.40908E-03 43816   0.799E-01    0.231E-01
DAV:  21    -0.494793454214E+03   -0.10682E-02   -0.18270E-03 32200   0.854E-01    0.284E-01
DAV:  22    -0.494794667526E+03   -0.12133E-02   -0.32047E-03 29048   0.104E+00    0.340E-01
DAV:  23    -0.494795075420E+03   -0.40789E-03   -0.10755E-03 23648   0.665E-01    0.229E-01
DAV:  24    -0.494795327010E+03   -0.25159E-03   -0.13617E-03 31328   0.549E-01    0.763E-02
DAV:  25    -0.494795499329E+03   -0.17232E-03   -0.34693E-04 20432   0.296E-01    0.368E-02
DAV:  26    -0.494795623167E+03   -0.12384E-03   -0.17760E-04 18880   0.312E-01    0.416E-02
DAV:  27    -0.494795688939E+03   -0.65772E-04   -0.13811E-04 18488   0.223E-01    0.818E-02
DAV:  28    -0.494795722133E+03   -0.33194E-04   -0.17269E-04 17520   0.182E-01    0.533E-02
DAV:  29    -0.494795742667E+03   -0.20534E-04   -0.16418E-04 17920   0.141E-01    0.482E-02
DAV:  30    -0.494795752835E+03   -0.10168E-04   -0.81686E-05 16720   0.136E-01    0.424E-02
DAV:  31    -0.494795757498E+03   -0.46628E-05   -0.97623E-05 17048   0.113E-01    0.240E-02
DAV:  32    -0.494795759063E+03   -0.15651E-05   -0.53195E-05 16288   0.120E-01
   1 F= -.49479576E+03 E0= -.49479576E+03  d E =-.342507E-12  mag=    -0.0000
```

Transport needs the bands' slopes within a few kT of each edge, which a uniform mesh smooths over where a valley is narrow. So the levels were found on a 10×6×2 mesh, and its spacing was then halved, up to three times, wherever a band bends sharply near an edge. That gave 131 distinct k-points, 64 of them on the uniform mesh. 8 valence and 4 conduction levels come within 1.2 eV of the edges, and BoltzTraP2 fitted each by a Fourier series that reaches 173 Å in real space. The density, the levels and the fit took 19756 s on 16 CPUs (AMD EPYC).

These are the levels in eV that VASP returned at those k-points, beginning with the nearest to either edge. V1 is the highest valence level and C1 the lowest conduction level.

| k | V3 | V2 | V1 | C1 | C2 | C3 |
| --- | --- | --- | --- | --- | --- | --- |
| (0.5, 0.5, 0) | 2.3131 | 2.8685 | 2.8759 | 5.7421 | 5.7431 | 6.0318 |
| (0.5, 0.5, 0.5) | 2.3131 | 2.8685 | 2.8759 | 5.7422 | 5.7431 | 6.0317 |
| (0, 0, 0) | 1.9599 | 2.4190 | 2.4210 | 4.0070 | 4.0072 | 5.1772 |
| (0, 0, 0.125) | 1.9599 | 2.4190 | 2.4210 | 4.0071 | 4.0073 | 5.1769 |
| (0, 0, 0.25) | 1.9601 | 2.4191 | 2.4210 | 4.0073 | 4.0076 | 5.1763 |
| (0, 0, 0.375) | 1.9602 | 2.4191 | 2.4210 | 4.0075 | 4.0079 | 5.1756 |
| (0, 0, 0.5) | 1.9602 | 2.4192 | 2.4210 | 4.0076 | 4.0080 | 5.1753 |
| (0.025, 0, 0) | 1.9622 | 2.4197 | 2.4217 | 4.0169 | 4.0171 | 5.1812 |
| (0.025, 0, 0.125) | 1.9623 | 2.4197 | 2.4218 | 4.0169 | 4.0172 | 5.1810 |
| (0.025, 0, −0.125) | 1.9623 | 2.4197 | 2.4217 | 4.0170 | 4.0172 | 5.1809 |
| (0.025, 0, 0.25) | 1.9625 | 2.4198 | 2.4218 | 4.0172 | 4.0175 | 5.1803 |
| (0.025, 0, −0.25) | 1.9624 | 2.4198 | 2.4217 | 4.0172 | 4.0175 | 5.1803 |
| (0.025, 0, 0.375) | 1.9626 | 2.4199 | 2.4218 | 4.0174 | 4.0178 | 5.1797 |
| (0.025, 0, −0.375) | 1.9626 | 2.4198 | 2.4218 | 4.0174 | 4.0178 | 5.1796 |
| (0.025, 0, 0.5) | 1.9626 | 2.4199 | 2.4218 | 4.0175 | 4.0179 | 5.1794 |
| (0, 0.042, 0) | 1.9615 | 2.4216 | 2.4237 | 4.0269 | 4.0271 | 5.1887 |
| (0, 0.042, 0.125) | 1.9616 | 2.4217 | 2.4237 | 4.0270 | 4.0273 | 5.1885 |
| (0, 0.042, −0.125) | 1.9616 | 2.4217 | 2.4237 | 4.0270 | 4.0272 | 5.1885 |
| (0, 0.042, 0.25) | 1.9617 | 2.4217 | 2.4237 | 4.0272 | 4.0275 | 5.1878 |
| (0, 0.042, −0.25) | 1.9617 | 2.4217 | 2.4237 | 4.0272 | 4.0275 | 5.1879 |
| (0, 0.042, 0.375) | 1.9619 | 2.4218 | 2.4237 | 4.0274 | 4.0278 | 5.1872 |
| (0, 0.042, −0.375) | 1.9619 | 2.4218 | 2.4237 | 4.0274 | 4.0278 | 5.1872 |
| (0, 0.042, 0.5) | 1.9619 | 2.4218 | 2.4237 | 4.0275 | 4.0279 | 5.1869 |
| (0.4, 0.5, 0) | 2.2734 | 2.8447 | 2.8517 | 5.7408 | 5.7422 | 6.0002 |
| (0.4, 0.5, 0.5) | 2.2734 | 2.8447 | 2.8517 | 5.7407 | 5.7421 | 6.0001 |
| (0.025, −0.042, 0) | 1.9640 | 2.4228 | 2.4242 | 4.0365 | 4.0371 | 5.1925 |
| (0.025, 0.042, 0) | 1.9639 | 2.4220 | 2.4248 | 4.0367 | 4.0369 | 5.1930 |
| (0.025, 0.042, 0.125) | 1.9640 | 2.4220 | 2.4248 | 4.0368 | 4.0370 | 5.1927 |
| (0.025, 0.042, −0.125) | 1.9639 | 2.4220 | 2.4248 | 4.0368 | 4.0370 | 5.1927 |
| (0.025, −0.042, 0.25) | 1.9642 | 2.4229 | 2.4242 | 4.0368 | 4.0375 | 5.1916 |
| (0.025, −0.042, −0.25) | 1.9641 | 2.4229 | 2.4241 | 4.0368 | 4.0375 | 5.1915 |
| (0.025, 0.042, 0.25) | 1.9641 | 2.4221 | 2.4248 | 4.0371 | 4.0372 | 5.1921 |
| (0.025, 0.042, −0.25) | 1.9640 | 2.4221 | 2.4248 | 4.0371 | 4.0372 | 5.1921 |
| (0.025, −0.042, 0.5) | 1.9644 | 2.4229 | 2.4242 | 4.0371 | 4.0379 | 5.1906 |
| (0.025, 0.042, 0.375) | 1.9642 | 2.4221 | 2.4248 | 4.0373 | 4.0374 | 5.1914 |
| (0.025, 0.042, 0.5) | 1.9642 | 2.4221 | 2.4248 | 4.0374 | 4.0375 | 5.1911 |
| (0.025, 0.042, −0.375) | 1.9642 | 2.4221 | 2.4248 | 4.0374 | 4.0374 | 5.1915 |
| (0.05, 0, 0) | 1.9693 | 2.4218 | 2.4239 | 4.0461 | 4.0463 | 5.1932 |
| (0.05, 0, 0.25) | 1.9696 | 2.4219 | 2.4240 | 4.0464 | 4.0467 | 5.1923 |
| (0.05, 0, −0.25) | 1.9694 | 2.4219 | 2.4239 | 4.0464 | 4.0467 | 5.1923 |
| (0.05, 0, 0.5) | 1.9697 | 2.4220 | 2.4240 | 4.0467 | 4.0471 | 5.1914 |
| (0.5, 0.333, 0) | 2.2829 | 2.8014 | 2.8082 | 5.7149 | 5.7159 | 5.9961 |
| (0.5, 0.333, 0.5) | 2.2830 | 2.8014 | 2.8082 | 5.7149 | 5.7159 | 5.9960 |
| (0, 0.083, 0) | 1.9664 | 2.4294 | 2.4315 | 4.0858 | 4.0860 | 5.2230 |
| (0, 0.083, 0.25) | 1.9665 | 2.4294 | 2.4315 | 4.0861 | 4.0864 | 5.2220 |
| (0, 0.083, −0.25) | 1.9666 | 2.4294 | 2.4315 | 4.0861 | 4.0864 | 5.2222 |
| (0, 0.083, 0.5) | 1.9667 | 2.4295 | 2.4315 | 4.0864 | 4.0868 | 5.2211 |
| (0.4, 0.333, 0) | 2.2466 | 2.7730 | 2.7932 | 5.6956 | 5.7133 | 5.9205 |
| (0.4, 0.333, 0.5) | 2.2467 | 2.7730 | 2.7932 | 5.6957 | 5.7133 | 5.9210 |
| (0.4, −0.333, 0) | 2.2458 | 2.7798 | 2.7872 | 5.6985 | 5.7115 | 5.9213 |
| (0.4, −0.333, 0.5) | 2.2458 | 2.7798 | 2.7872 | 5.6986 | 5.7115 | 5.9214 |
| (0.3, 0.5, 0) | 2.1638 | 2.7779 | 2.7839 | 5.7312 | 5.7335 | 5.9347 |
| (0.3, 0.5, 0.5) | 2.1638 | 2.7779 | 2.7839 | 5.7313 | 5.7335 | 5.9348 |
| (0.05, −0.083, 0) | 1.9757 | 2.4341 | 2.4343 | 4.1228 | 4.1244 | 5.2373 |
| (0.05, 0.083, 0) | 1.9752 | 2.4315 | 2.4363 | 4.1231 | 4.1240 | 5.2388 |
| (0.05, −0.083, 0.25) | 1.9759 | 2.4341 | 2.4344 | 4.1231 | 4.1247 | 5.2365 |
| (0.05, −0.083, −0.25) | 1.9757 | 2.4341 | 2.4344 | 4.1232 | 4.1248 | 5.2363 |
| (0.05, 0.083, 0.25) | 1.9754 | 2.4316 | 2.4364 | 4.1234 | 4.1243 | 5.2376 |
| (0.05, 0.083, −0.25) | 1.9753 | 2.4315 | 2.4363 | 4.1234 | 4.1243 | 5.2377 |
| (0.05, −0.083, 0.5) | 1.9760 | 2.4340 | 2.4345 | 4.1234 | 4.1251 | 5.2355 |
| (0.05, 0.083, 0.5) | 1.9755 | 2.4316 | 2.4363 | 4.1238 | 4.1246 | 5.2365 |
| (0.3, 0.333, 0) | 2.1526 | 2.7107 | 2.7349 | 5.6151 | 5.6338 | 5.7592 |
| (0.3, 0.333, 0.5) | 2.1526 | 2.7107 | 2.7348 | 5.6156 | 5.6341 | 5.7599 |
| (0.3, −0.333, 0) | 2.1538 | 2.7170 | 2.7301 | 5.6194 | 5.6297 | 5.7595 |
| (0.3, −0.333, 0.5) | 2.1539 | 2.7170 | 2.7301 | 5.6198 | 5.6299 | 5.7596 |
| (0.1, 0, 0) | 1.9955 | 2.4302 | 2.4327 | 4.1582 | 4.1585 | 5.2395 |
| (0.1, 0, 0.25) | 1.9959 | 2.4303 | 2.4327 | 4.1585 | 4.1589 | 5.2386 |
| (0.1, 0, −0.25) | 1.9956 | 2.4302 | 2.4326 | 4.1586 | 4.1590 | 5.2385 |
| (0.1, 0, 0.5) | 1.9959 | 2.4303 | 2.4327 | 4.1588 | 4.1593 | 5.2376 |
| (0.2, 0.5, 0.5) | 2.0917 | 2.6848 | 2.6896 | 5.7084 | 5.7110 | 5.8677 |
| (0.2, 0.5, 0) | 2.0917 | 2.6847 | 2.6895 | 5.7083 | 5.7109 | 5.8674 |
| (0.1, −0.083, 0) | 2.0010 | 2.4437 | 2.4461 | 4.2309 | 4.2326 | 5.2809 |
| (0.1, −0.083, 0.25) | 2.0012 | 2.4437 | 2.4462 | 4.2311 | 4.2330 | 5.2801 |
| (0.1, 0.083, 0) | 2.0001 | 2.4406 | 2.4482 | 4.2312 | 4.2322 | 5.2829 |
| (0.1, −0.083, −0.25) | 2.0010 | 2.4436 | 2.4462 | 4.2313 | 4.2331 | 5.2800 |
| (0.1, 0.083, −0.25) | 2.0001 | 2.4405 | 2.4482 | 4.2315 | 4.2325 | 5.2820 |
| (0.1, −0.083, 0.5) | 2.0013 | 2.4436 | 2.4463 | 4.2315 | 4.2334 | 5.2792 |
| (0.1, 0.083, 0.25) | 2.0002 | 2.4406 | 2.4483 | 4.2316 | 4.2325 | 5.2818 |
| (0.1, 0.083, 0.5) | 2.0003 | 2.4406 | 2.4482 | 4.2319 | 4.2328 | 5.2808 |
| (0.5, 0.167, 0) | 2.2348 | 2.6427 | 2.6481 | 5.6510 | 5.6548 | 5.8477 |
| (0.5, 0.167, 0.5) | 2.2349 | 2.6427 | 2.6481 | 5.6511 | 5.6549 | 5.8478 |
| (0.2, 0.333, 0) | 2.0899 | 2.6307 | 2.6478 | 5.3587 | 5.3736 | 5.7040 |
| (0.2, 0.333, 0.5) | 2.0898 | 2.6307 | 2.6478 | 5.3597 | 5.3744 | 5.7042 |
| (0.2, −0.333, 0) | 2.0921 | 2.6361 | 2.6443 | 5.3603 | 5.3717 | 5.7074 |
| (0.2, −0.333, 0.5) | 2.0921 | 2.6360 | 2.6443 | 5.3611 | 5.3721 | 5.7075 |
| (0.4, 0.167, 0) | 2.2148 | 2.6184 | 2.6417 | 5.5475 | 5.5934 | 5.7784 |
| (0.4, 0.167, 0.5) | 2.2149 | 2.6184 | 2.6417 | 5.5478 | 5.5937 | 5.7793 |
| (0.4, −0.167, 0.5) | 2.2151 | 2.6240 | 2.6370 | 5.5529 | 5.5874 | 5.7740 |
| (0.4, −0.167, 0) | 2.2150 | 2.6240 | 2.6369 | 5.5527 | 5.5872 | 5.7734 |
| (0.1, 0.5, 0) | 2.0487 | 2.5987 | 2.6026 | 5.6804 | 5.6830 | 5.8209 |
| (0.1, 0.5, 0.5) | 2.0487 | 2.5988 | 2.6026 | 5.6807 | 5.6832 | 5.8212 |
| (0.3, 0.167, 0.5) | 2.1589 | 2.5731 | 2.6017 | 5.2094 | 5.2357 | 5.6669 |
| (0.3, 0.167, 0) | 2.1588 | 2.5731 | 2.6016 | 5.2086 | 5.2349 | 5.6665 |
| (0.3, −0.167, 0) | 2.1602 | 2.5786 | 2.5979 | 5.2109 | 5.2325 | 5.6668 |
| (0.3, −0.167, 0.5) | 2.1604 | 2.5786 | 2.5979 | 5.2116 | 5.2331 | 5.6671 |
| (0, 0.167, 0) | 1.9831 | 2.4572 | 2.4597 | 4.3093 | 4.3096 | 5.3526 |
| (0, 0.167, 0.5) | 1.9833 | 2.4572 | 2.4597 | 4.3100 | 4.3104 | 5.3507 |
| (0.1, 0.333, 0) | 2.0387 | 2.5586 | 2.5664 | 5.1321 | 5.1357 | 5.6909 |
| (0.1, 0.333, 0.5) | 2.0387 | 2.5586 | 2.5664 | 5.1329 | 5.1365 | 5.6905 |
| (0, 0.5, 0) | 2.0325 | 2.5627 | 2.5662 | 5.6677 | 5.6702 | 5.8060 |
| (0, 0.5, 0.5) | 2.0325 | 2.5628 | 2.5662 | 5.6681 | 5.6706 | 5.8062 |
| (0.1, −0.333, 0.5) | 2.0404 | 2.5628 | 2.5636 | 5.1338 | 5.1354 | 5.6872 |
| (0.1, −0.333, 0) | 2.0403 | 2.5629 | 2.5635 | 5.1331 | 5.1349 | 5.6875 |
| (0.15, 0, 0) | 2.0334 | 2.4441 | 2.4470 | 4.3300 | 4.3305 | 5.3112 |
| (0.15, 0, 0.25) | 2.0336 | 2.4441 | 2.4470 | 4.3303 | 4.3309 | 5.3104 |
| (0.15, 0, −0.25) | 2.0334 | 2.4441 | 2.4469 | 4.3304 | 4.3310 | 5.3102 |
| (0.15, 0, 0.5) | 2.0336 | 2.4441 | 2.4470 | 4.3307 | 4.3313 | 5.3094 |
| (0.5, 0, 0) | 2.2394 | 2.5449 | 2.5496 | 5.5995 | 5.6067 | 5.7592 |
| (0.5, 0, 0.5) | 2.2395 | 2.5449 | 2.5496 | 5.5997 | 5.6069 | 5.7593 |
| (0.2, 0.167, 0.5) | 2.0823 | 2.5191 | 2.5398 | 4.7800 | 4.7874 | 5.5309 |
| (0.2, 0.167, 0) | 2.0822 | 2.5191 | 2.5397 | 4.7792 | 4.7865 | 5.5324 |
| (0.4, 0, 0) | 2.2186 | 2.5339 | 2.5385 | 5.4498 | 5.4550 | 5.7312 |
| (0.4, 0, 0.5) | 2.2187 | 2.5339 | 2.5385 | 5.4502 | 5.4555 | 5.7317 |
| (0.2, −0.167, 0) | 2.0845 | 2.5239 | 2.5371 | 4.7802 | 4.7858 | 5.5311 |
| (0.2, −0.167, 0.5) | 2.0846 | 2.5239 | 2.5371 | 4.7809 | 4.7864 | 5.5301 |
| (0, 0.333, 0) | 2.0196 | 2.5291 | 2.5323 | 5.0469 | 5.0475 | 5.6820 |
| (0, 0.333, 0.5) | 2.0196 | 2.5291 | 2.5323 | 5.0475 | 5.0483 | 5.6818 |
| (0.3, 0, 0) | 2.1601 | 2.5030 | 2.5072 | 5.0311 | 5.0330 | 5.6044 |
| (0.3, 0, 0.5) | 2.1602 | 2.5030 | 2.5071 | 5.0319 | 5.0339 | 5.6041 |
| (0.15, 0.083, 0) | 2.0362 | 2.4557 | 2.4665 | 4.3977 | 4.3983 | 5.3515 |
| (0.15, −0.083, 0) | 2.0375 | 2.4593 | 2.4641 | 4.3979 | 4.3984 | 5.3496 |
| (0.15, 0.083, 0.25) | 2.0364 | 2.4557 | 2.4665 | 4.3981 | 4.3987 | 5.3506 |
| (0.15, 0.083, −0.25) | 2.0361 | 2.4556 | 2.4664 | 4.3981 | 4.3987 | 5.3507 |
| (0.15, 0.083, 0.5) | 2.0364 | 2.4557 | 2.4665 | 4.3985 | 4.3991 | 5.3497 |
| (0.15, −0.083, 0.5) | 2.0376 | 2.4593 | 2.4642 | 4.3985 | 4.3992 | 5.3480 |
| (0.1, 0.167, 0.5) | 2.0122 | 2.4734 | 2.4837 | 4.4408 | 4.4416 | 5.4004 |
| (0.1, 0.167, 0) | 2.0121 | 2.4734 | 2.4836 | 4.4400 | 4.4409 | 5.4026 |
| (0.1, −0.167, 0.5) | 2.0139 | 2.4771 | 2.4817 | 4.4403 | 4.4423 | 5.3979 |
| (0.1, −0.167, 0) | 2.0138 | 2.4771 | 2.4816 | 4.4397 | 4.4415 | 5.3995 |
| (0.2, 0, 0) | 2.0766 | 2.4623 | 2.4657 | 4.5446 | 4.5453 | 5.4015 |
| (0.2, 0, 0.5) | 2.0769 | 2.4623 | 2.4656 | 4.5454 | 4.5462 | 5.3999 |

BoltzTraP2 returned 2.8758 eV for the valence band's top and 4.0070 eV for the conduction band's bottom. Their difference is a gap of 1.131 eV, against 0.652 eV in the run that relaxed the cell, which had rVV10 and other settings, and no Hubbard term. The gap is left as it is, with no hybrid's correction.

A series can swing between its points, so 40 further k-points beside the edges were calculated and kept out of the fit:

| k | V1 calculated | V1 fitted | C1 calculated | C1 fitted |
| --- | --- | --- | --- | --- |
| (−0.004, 0.005, −0.035) | 2.4211 | 2.4211 | 4.0076 | 4.0076 |
| (0.011, −0.026, −0.026) | 2.4221 | 2.4221 | 4.0169 | 4.0169 |
| (−0.028, −0.016, 0.096) | 2.4225 | 2.4225 | 4.0227 | 4.0228 |
| (0.023, −0.068, 0.176) | 2.4284 | 2.4284 | 4.0678 | 4.0678 |
| (−0.004, 0.005, 0.465) | 2.4211 | 2.4211 | 4.0081 | 4.0082 |
| (0.011, −0.026, 0.474) | 2.4222 | 2.4222 | 4.0174 | 4.0175 |
| (−0.028, −0.016, −0.404) | 2.4226 | 2.4226 | 4.0233 | 4.0233 |
| (0.023, −0.068, −0.323) | 2.4284 | 2.4284 | 4.0681 | 4.0680 |
| (−0.004, 0.171, −0.035) | 2.4616 | 2.4616 | 4.3263 | 4.3257 |
| (0.011, 0.14, −0.026) | 2.4500 | 2.4499 | 4.2271 | 4.2282 |
| (−0.028, 0.15, 0.096) | 2.4540 | 2.4540 | 4.2668 | 4.2670 |
| (0.023, 0.099, 0.176) | 2.4369 | 2.4369 | 4.1243 | 4.1245 |
| (0.096, 0.005, −0.035) | 2.4319 | 2.4319 | 4.1463 | 4.1463 |
| (0.111, −0.026, −0.026) | 2.4360 | 2.4360 | 4.1994 | 4.1993 |
| (0.072, −0.016, 0.096) | 2.4271 | 2.4272 | 4.0892 | 4.0891 |
| (0.123, −0.068, 0.176) | 2.4485 | 2.4485 | 4.2772 | 4.2772 |
| (0.096, 0.005, 0.465) | 2.4319 | 2.4319 | 4.1469 | 4.1469 |
| (0.111, −0.026, 0.474) | 2.4360 | 2.4360 | 4.2000 | 4.1999 |
| (0.072, −0.016, −0.404) | 2.4271 | 2.4271 | 4.0898 | 4.0897 |
| (0.123, −0.068, −0.323) | 2.4485 | 2.4485 | 4.2777 | 4.2776 |
| (0.396, −0.495, −0.035) | 2.8493 | 2.8493 | 5.7407 | 5.7409 |
| (0.411, 0.474, −0.026) | 2.8561 | 2.8561 | 5.7394 | 5.7395 |
| (0.372, 0.484, 0.096) | 2.8367 | 2.8367 | 5.7385 | 5.7397 |
| (0.423, 0.432, 0.176) | 2.8522 | 2.8522 | 5.7336 | 5.7340 |
| (0.396, −0.495, 0.465) | 2.8493 | 2.8493 | 5.7407 | 5.7408 |
| (0.411, 0.474, 0.474) | 2.8561 | 2.8561 | 5.7394 | 5.7394 |
| (0.372, 0.484, −0.404) | 2.8367 | 2.8367 | 5.7385 | 5.7397 |
| (0.423, 0.432, −0.323) | 2.8522 | 2.8522 | 5.7336 | 5.7340 |
| (0.496, 0.338, −0.035) | 2.8121 | 2.8122 | 5.7159 | 5.7156 |
| (−0.489, 0.307, −0.026) | 2.7855 | 2.7854 | 5.7063 | 5.7074 |
| (0.472, 0.317, 0.096) | 2.7958 | 2.7957 | 5.7056 | 5.7060 |
| (−0.477, 0.265, 0.176) | 2.7448 | 2.7446 | 5.6886 | 5.6912 |
| (0.496, −0.495, −0.035) | 2.8758 | 2.8758 | 5.7421 | 5.7420 |
| (−0.489, 0.474, −0.026) | 2.8737 | 2.8737 | 5.7416 | 5.7411 |
| (0.472, 0.484, 0.096) | 2.8735 | 2.8735 | 5.7416 | 5.7410 |
| (−0.477, 0.432, 0.176) | 2.8621 | 2.8622 | 5.7374 | 5.7360 |
| (0.496, −0.495, 0.465) | 2.8757 | 2.8758 | 5.7421 | 5.7421 |
| (−0.489, 0.474, 0.474) | 2.8737 | 2.8737 | 5.7416 | 5.7412 |
| (0.472, 0.484, −0.404) | 2.8735 | 2.8735 | 5.7416 | 5.7411 |
| (−0.477, 0.432, −0.323) | 2.8621 | 2.8622 | 5.7374 | 5.7360 |

Over all the bands, weighted by how near each level is to its edge, the root mean square miss is 0.1 meV. The series doesn't overshoot the calculated edges.

### Valleys and band edges

A valley is a minimum of a band's distance from the gap. Minima with a barrier of under 15 meV between them count as one valley, which is placed at a point of symmetry if it holds one, and its depth is that of its lowest point. These lie within 0.3 eV of their edge. Copies are those that symmetry makes, less any that are joined in that way, and more copies or bands hold more carriers at the same energy. Each band here holds one electron to a cell, since the two spins are counted apart.

| Carriers | k | Depth (eV) | Copies | Bands |
| --- | --- | --- | --- | --- |
| holes | (0.5, 0.5, 0.5) | 0.000 | 1 | 2 |
| electrons | (0, 0, 0) | 0.000 | 1 | 2 |

The highest valence band is 0.45 eV wide among the calculated points, and the lowest conduction band 1.74 eV.

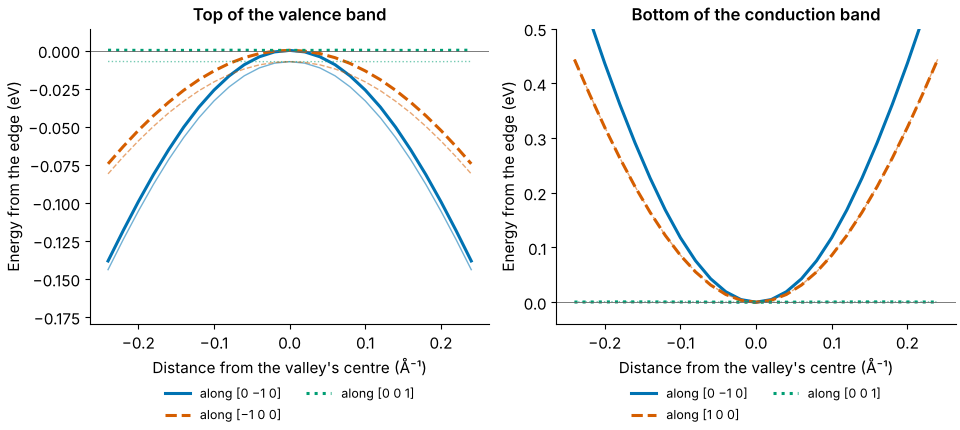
The interpolated bands of CoSn4S2N2O12 (S33) near each edge, in r²SCAN+U, along the three principal axes of that side's conductivity. Thick lines are the band at the edge, and thin ones any of the next three that come into view. The two panels have their own scales.

The band at the holes' edge, in eV from that edge, through k = (0.5, 0.5, 0.5):

| Distance (Å⁻¹) | Along [0 −1 0] | Along [−1 0 0] | Along [0 0 1] |
| --- | --- | --- | --- |
| −0.24 | −0.1382 | −0.0744 | 0.0002 |
| −0.22 | −0.1183 | −0.0631 | 0.0002 |
| −0.20 | −0.0993 | −0.0525 | 0.0001 |
| −0.18 | −0.0815 | −0.0428 | 0.0001 |
| −0.16 | −0.0652 | −0.0340 | 0.0001 |
| −0.14 | −0.0503 | −0.0261 | 0.0001 |
| −0.12 | −0.0372 | −0.0192 | 0.0001 |
| −0.10 | −0.0260 | −0.0134 | 0.0002 |
| −0.08 | −0.0167 | −0.0085 | 0.0002 |
| −0.06 | −0.0093 | −0.0047 | 0.0002 |
| −0.04 | −0.0041 | −0.0020 | 0.0001 |
| −0.02 | −0.0009 | −0.0004 | 0.0001 |
| 0.00 | 0.0001 | 0.0001 | 0.0001 |
| 0.02 | −0.0009 | −0.0004 | 0.0001 |
| 0.04 | −0.0041 | −0.0020 | 0.0001 |
| 0.06 | −0.0093 | −0.0047 | 0.0002 |
| 0.08 | −0.0167 | −0.0085 | 0.0002 |
| 0.10 | −0.0260 | −0.0134 | 0.0002 |
| 0.12 | −0.0372 | −0.0192 | 0.0001 |
| 0.14 | −0.0503 | −0.0261 | 0.0001 |
| 0.16 | −0.0652 | −0.0340 | 0.0001 |
| 0.18 | −0.0815 | −0.0428 | 0.0001 |
| 0.20 | −0.0993 | −0.0525 | 0.0001 |
| 0.22 | −0.1183 | −0.0631 | 0.0002 |
| 0.24 | −0.1382 | −0.0744 | 0.0002 |

Its rise is its mean move away from the gap at ±0.04 Å⁻¹, and a parabola has m/mₑ = 3.81 eV Å² × k² over that rise. These masses are the fitted series' at this one point, and the next section's average over all the warm carriers.

| Along | Rise (meV) | Mass (mₑ) |
| --- | --- | --- |
| [0 −1 0] | 4.20 | 1.5 |
| [−1 0 0] | 2.10 | 2.9 |
| [0 0 1] | 0.00 | flat |

The band at the electrons' edge, in eV from that edge, through k = (0, 0, 0):

| Distance (Å⁻¹) | Along [0 −1 0] | Along [1 0 0] | Along [0 0 1] |
| --- | --- | --- | --- |
| −0.24 | 0.6038 | 0.4435 | 0.0003 |
| −0.22 | 0.5174 | 0.3799 | 0.0004 |
| −0.20 | 0.4367 | 0.3196 | 0.0005 |
| −0.18 | 0.3615 | 0.2633 | 0.0006 |
| −0.16 | 0.2914 | 0.2113 | 0.0006 |
| −0.14 | 0.2269 | 0.1642 | 0.0006 |
| −0.12 | 0.1687 | 0.1221 | 0.0005 |
| −0.10 | 0.1180 | 0.0857 | 0.0004 |
| −0.08 | 0.0758 | 0.0554 | 0.0003 |
| −0.06 | 0.0428 | 0.0314 | 0.0002 |
| −0.04 | 0.0191 | 0.0141 | 0.0001 |
| −0.02 | 0.0048 | 0.0035 | 0.0000 |
| 0.00 | 0.0000 | 0.0000 | 0.0000 |
| 0.02 | 0.0048 | 0.0035 | 0.0000 |
| 0.04 | 0.0191 | 0.0141 | 0.0001 |
| 0.06 | 0.0428 | 0.0314 | 0.0002 |
| 0.08 | 0.0758 | 0.0554 | 0.0003 |
| 0.10 | 0.1180 | 0.0857 | 0.0004 |
| 0.12 | 0.1687 | 0.1221 | 0.0005 |
| 0.14 | 0.2269 | 0.1642 | 0.0006 |
| 0.16 | 0.2914 | 0.2113 | 0.0006 |
| 0.18 | 0.3615 | 0.2633 | 0.0006 |
| 0.20 | 0.4367 | 0.3196 | 0.0005 |
| 0.22 | 0.5174 | 0.3799 | 0.0004 |
| 0.24 | 0.6038 | 0.4435 | 0.0003 |

Its rises and masses are found in the same way.

| Along | Rise (meV) | Mass (mₑ) |
| --- | --- | --- |
| [0 −1 0] | 19.10 | 0.32 |
| [1 0 0] | 14.10 | 0.43 |
| [0 0 1] | 0.10 | flat |

### Effective masses

The mass that counts for conduction averages over every valley and band that the carriers occupy. With one time τ between collisions, σ = ne²τ/m, so the calculated σ/τ and n give the tensor 1/m without any knowledge of τ.

For holes at 300 K, BoltzTraP2 returned these densities and conductivities, with σ/τ in 10¹⁶ S/(m s):

| Fermi level into the band (eV) | Holes per cm³ | xx | xy | xz | yy | yz | zz |
| --- | --- | --- | --- | --- | --- | --- | --- |
| −0.230 | 1.35×10¹⁶ | 0.0126 | −0.0002 | 0.0000 | 0.0245 | −0.0001 | 0.0000 |
| −0.210 | 2.93×10¹⁶ | 0.0273 | −0.0003 | 0.0001 | 0.0532 | −0.0001 | 0.0000 |
| −0.190 | 6.36×10¹⁶ | 0.0591 | −0.0007 | 0.0002 | 0.1153 | −0.0003 | 0.0000 |
| −0.170 | 1.38×10¹⁷ | 0.1281 | −0.0016 | 0.0005 | 0.2498 | −0.0007 | 0.0000 |
| −0.150 | 2.98×10¹⁷ | 0.2774 | −0.0034 | 0.0011 | 0.5411 | −0.0015 | 0.0000 |
| −0.130 | 6.46×10¹⁷ | 0.6004 | −0.0074 | 0.0023 | 1.1710 | −0.0032 | 0.0000 |
| −0.110 | 1.39×10¹⁸ | 1.2970 | −0.0159 | 0.0049 | 2.5295 | −0.0069 | 0.0000 |
| −0.090 | 3.00×10¹⁸ | 2.7904 | −0.0337 | 0.0106 | 5.4423 | −0.0148 | 0.0001 |
| −0.070 | 6.41×10¹⁸ | 5.9530 | −0.0701 | 0.0225 | 11.6112 | −0.0315 | 0.0002 |
| −0.050 | 1.35×10¹⁹ | 12.4837 | −0.1392 | 0.0472 | 24.3514 | −0.0660 | 0.0004 |
| −0.030 | 2.74×10¹⁹ | 25.3278 | −0.2530 | 0.0958 | 49.4153 | −0.1337 | 0.0007 |
| −0.010 | 5.27×10¹⁹ | 48.5402 | −0.3930 | 0.1833 | 94.7376 | −0.2561 | 0.0014 |
| +0.010 | 9.38×10¹⁹ | 85.5840 | −0.4759 | 0.3225 | 167.1410 | −0.4509 | 0.0024 |

Between those rows, the 1.0×10¹⁷ holes per cm³ of a net doping of 10¹⁷ have this σ/τ, in the same unit:

```
    0.093007    -0.001149     0.000352
   -0.001149     0.181393    -0.000492
    0.000352    -0.000492     0.000003
```

Dividing by ne²/mₑ = 0.2818, also in that unit, gives 1/m in 1/mₑ:

```
    0.33005    -0.00408     0.00125
   -0.00408     0.64371    -0.00175
    0.00125    -0.00175     0.00001
```

Its principal masses are 1.6 along [0 1 0], 3.0 along [1 0 0] and over 30 along [0 0 1]. The conductivity mass of grains side by side is their harmonic mean, 3.08 mₑ. The Fermi level lies 0.178 eV from the edge, inside the gap, where one parabolic band of free electrons would hold 2.54×10¹⁶ per cm³. The density-of-states mass is therefore (1.00×10¹⁷/2.54×10¹⁶)^(2/3) = 2.49 mₑ.

With four different tenths of the k-points left out of the fit, though never the two at the edges, the conductivity mass is 3.081, 3.081, 3.080 and 3.080. Its largest change, 0.0013 mₑ, is taken as the error from the sampling.

For electrons at 300 K, BoltzTraP2 returned these densities and conductivities, with σ/τ in 10¹⁶ S/(m s):

| Fermi level into the band (eV) | Electrons per cm³ | xx | xy | xz | yy | yz | zz |
| --- | --- | --- | --- | --- | --- | --- | --- |
| −0.191 | 1.21×10¹⁶ | 0.0764 | 0.0001 | 0.0003 | 0.1054 | −0.0003 | 0.0000 |
| −0.171 | 2.62×10¹⁶ | 0.1656 | 0.0002 | 0.0006 | 0.2283 | −0.0006 | 0.0000 |
| −0.151 | 5.68×10¹⁶ | 0.3587 | 0.0004 | 0.0013 | 0.4945 | −0.0013 | 0.0000 |
| −0.131 | 1.23×10¹⁷ | 0.7762 | 0.0008 | 0.0029 | 1.0702 | −0.0029 | 0.0001 |
| −0.111 | 2.66×10¹⁷ | 1.6765 | 0.0017 | 0.0063 | 2.3116 | −0.0062 | 0.0001 |
| −0.091 | 5.71×10¹⁷ | 3.6062 | 0.0036 | 0.0135 | 4.9725 | −0.0134 | 0.0003 |
| −0.071 | 1.22×10¹⁸ | 7.6902 | 0.0076 | 0.0288 | 10.6048 | −0.0285 | 0.0006 |
| −0.051 | 2.55×10¹⁸ | 16.1126 | 0.0157 | 0.0604 | 22.2235 | −0.0597 | 0.0013 |
| −0.031 | 5.18×10¹⁸ | 32.6365 | 0.0309 | 0.1223 | 45.0318 | −0.1209 | 0.0025 |
| −0.011 | 9.92×10¹⁸ | 62.3787 | 0.0551 | 0.2339 | 86.1348 | −0.2313 | 0.0044 |
| +0.009 | 1.75×10¹⁹ | 109.6150 | 0.0846 | 0.4110 | 151.5560 | −0.4070 | 0.0070 |
| +0.029 | 2.80×10¹⁹ | 174.5470 | 0.1099 | 0.6546 | 241.8020 | −0.6494 | 0.0098 |
| +0.049 | 4.08×10¹⁹ | 252.9940 | 0.1308 | 0.9489 | 351.3540 | −0.9437 | 0.0127 |
| +0.069 | 5.51×10¹⁹ | 339.4770 | 0.1607 | 1.2734 | 472.8010 | −1.2698 | 0.0154 |
| +0.089 | 7.04×10¹⁹ | 429.7490 | 0.2029 | 1.6121 | 600.2810 | −1.6121 | 0.0182 |
| +0.109 | 8.61×10¹⁹ | 521.2670 | 0.2464 | 1.9556 | 730.1550 | −1.9608 | 0.0211 |

Between those rows, the 1.0×10¹⁷ electrons per cm³ of a net doping of 10¹⁷ have this σ/τ, in the same unit:

```
    0.6312     0.0006     0.0024
    0.0006     0.8703    -0.0023
    0.0024    -0.0023     0.0001
```

Dividing by ne²/mₑ = 0.2818, also in that unit, gives 1/m in 1/mₑ:

```
    2.240     0.002     0.008
    0.002     3.089    -0.008
    0.008    -0.008     0.000
```

Its principal masses are 0.32 along [0 1 0], 0.45 along [1 0 0] and over 30 along [0 0 1]. The conductivity mass of grains side by side is their harmonic mean, 0.563 mₑ. The Fermi level lies 0.137 eV from the edge, inside the gap, where one parabolic band of free electrons would hold 1.27×10¹⁷ per cm³. The density-of-states mass is therefore (1.00×10¹⁷/1.27×10¹⁷)^(2/3) = 0.852 mₑ.

With four different tenths of the k-points left out of the fit, though never the two at the edges, the conductivity mass is 0.5628, 0.5629, 0.5627 and 0.5627. Its largest change, 3.0×10⁻⁴ mₑ, is taken as the error from the sampling. BoltzTraP2's four fits and sums, for both carriers, took 18 s on 4 CPUs (AMD EPYC).

Hotter carriers reach further from the edge, where a band is no longer a parabola and other valleys begin:

| Carriers | T (K) | Lightest | Middle | Heaviest | Conductivity mass | Density-of-states mass |
| --- | --- | --- | --- | --- | --- | --- |
| holes | 300 | 1.55 | 3.03 | over 30 | 3.08 | 2.49 |
| holes | 600 | 1.74 | 3.42 | over 30 | 3.46 | 2.14 |
| holes | 900 | 2.06 | 4.09 | over 30 | 4.11 | 1.98 |
| electrons | 300 | 0.324 | 0.446 | over 30 | 0.563 | 0.852 |
| electrons | 600 | 0.330 | 0.459 | over 30 | 0.576 | 0.686 |
| electrons | 900 | 0.338 | 0.473 | over 30 | 0.591 | 0.606 |

### The undoped crystal

A band holds carriers as N = 2(m kT/2πħ²)^(3/2) levels at its edge would, with m the density-of-states mass above. Heat then excites nᵢ = √(N_c N_v) exp(−E_g/2kT) of each kind. The gap is 1.131 eV, as these bands have it, and is kept at its value for atoms at rest.

| T (K) | N_c (per cm³) | N_v (per cm³) | E_g/2kT | nᵢ (per cm³) | Fermi level above the valence top (eV) |
| --- | --- | --- | --- | --- | --- |
| 300 | 1.97×10¹⁹ | 9.89×10¹⁹ | 21.88 | 1.39×10¹⁰ | 0.586 |
| 600 | 4.04×10¹⁹ | 2.22×10²⁰ | 10.94 | 1.68×10¹⁵ | 0.610 |
| 900 | 6.15×10¹⁹ | 3.64×10²⁰ | 7.29 | 1.02×10¹⁷ | 0.635 |

### The Hall effect

With one kind of carrier alone, a Hall measurement gives n/r in place of the carriers' density n. With one time between collisions, the factor r is 1 for a single parabolic band, and departs from it where bands are warped or where light and heavy carriers conduct together. The sums were taken on a mesh of 105×75×25. For each carrier, S is the sum of v²(−∂f/∂E) along an axis, in 1/mₑ, and A is that of the slopes times the band's curvature in the plane of two axes, in 1/mₑ². For a field along axis 3, r₃ = A₁₂/(S₁S₂), and likewise for the others. None is given where the carriers would have to move along an axis with a mass over 3, since they would hop. A time that changes with energy would raise r. The fit and these sums took 8 s on 16 CPUs (AMD EPYC).

For electrons, axes 1, 2 and 3 lie along [0 1 0], [1 0 0] and [0 0 −1].

| T (K) | Per cm³ | S₁ | S₂ | S₃ | A₂₃ | A₁₃ | A₁₂ | r₃ |
| --- | --- | --- | --- | --- | --- | --- | --- | --- |
| 300 | 10¹⁷ | 3.088 | 2.240 | 1.317×10⁻⁴ | 2.970×10⁻⁴ | 4.044×10⁻⁴ | 6.919 | 1.00 |
| 300 | 10¹⁹ | 3.081 | 2.232 | 1.040×10⁻⁴ | 2.339×10⁻⁴ | 3.141×10⁻⁴ | 6.877 | 1.00 |
| 300 | 10²⁰ | 2.991 | 2.130 | 3.298×10⁻⁵ | 6.804×10⁻⁵ | 1.182×10⁻⁵ | 6.375 | 1.00 |
| 600 | 10¹⁷ | 3.029 | 2.177 | 6.907×10⁻⁵ | 1.522×10⁻⁴ | 1.689×10⁻⁴ | 6.601 | 1.00 |
| 600 | 10¹⁹ | 3.021 | 2.169 | 6.220×10⁻⁵ | 1.362×10⁻⁴ | 1.425×10⁻⁴ | 6.562 | 1.00 |
| 600 | 10²⁰ | 2.932 | 2.085 | 3.650×10⁻⁵ | 7.484×10⁻⁵ | 6.009×10⁻⁶ | 6.125 | 1.00 |
| 900 | 10¹⁷ | 2.961 | 2.115 | 5.154×10⁻⁵ | 1.101×10⁻⁴ | 9.130×10⁻⁵ | 6.281 | 1.00 |
| 900 | 10¹⁹ | 2.953 | 2.108 | 4.881×10⁻⁵ | 1.036×10⁻⁴ | 7.941×10⁻⁵ | 6.243 | 1.00 |
| 900 | 10²⁰ | 2.866 | 2.031 | 3.648×10⁻⁵ | 7.289×10⁻⁵ | 1.767×10⁻⁵ | 5.845 | 1.00 |

### Limits

A mass's error bar is its largest change when a tenth of the k-points is left out of the fit. That covers the sampling alone, and not the functional or the model. Along [0 0 1] the electrons' mass is over 3, so their motion that way would be by hopping, and band transport's values along it aren't to be believed. Any open shell's filling is the one in which the run settled, and wasn't compared with others. No Boltzmann mobility is given. Moments that heat has disordered would scatter the carriers and change their bands, which this calculation leaves out. Whether the crystal can be doped is a question for its defects.
